# Simulated properties of Ba2Ge3Br16, polymorph S4

The nominal charges in Ba2Ge3Br16 are Ba +2, Ge +4 and Br -1. A structure search gave the polymorphs and their orderings their names. “The learned potential” is the interatomic potential of that search. Our DFT code, like VASP, is a plane-wave DFT code. These logs supplement a report on the compound, whose other calculations supply the inputs that aren't derived here.

S4, an ordered state, as relaxed in r²SCAN+rVV10 with no U, in fractional coordinates:
P1; a 8.428, b 9.881, c 19.021, α 82.1, β 82.5, γ 89.6
Ba 0.235 0.658 0.040
Ba 0.249 0.182 0.972
Ba 0.738 0.926 0.031
Ba 0.749 0.432 0.988
Ge 0.661 0.834 0.729
Ge 0.308 0.441 0.286
Ge 0.809 0.987 0.284
Ge 0.175 0.376 0.727
Ge 0.742 0.298 0.488
Ge 0.228 0.786 0.524
Br 0.665 0.600 0.736
Br 0.543 0.539 0.229
Br 0.311 0.211 0.284
Br 0.418 0.899 0.780
Br 0.383 0.286 0.786
Br 0.360 0.934 0.089
Br 0.118 0.486 0.925
Br 0.051 0.922 0.231
Br 0.857 0.633 0.098
Br 0.942 0.282 0.790
Br 0.611 0.934 0.219
Br 0.754 0.869 0.396
Br 0.104 0.531 0.224
Br 0.700 0.929 0.611
Br 0.863 0.901 0.785
Br 0.260 0.491 0.400
Br 0.400 0.364 0.076
Br 0.577 0.713 0.944
Br 0.085 0.910 0.936
Br 0.629 0.173 0.918
Br 0.767 0.493 0.407
Br 0.003 0.652 0.540
Br 0.967 0.170 0.473
Br 0.204 0.939 0.605
Br 0.256 0.904 0.411
Br 0.522 0.177 0.472
Br 0.711 0.357 0.601
Br 0.449 0.655 0.538
Br 0.210 0.310 0.616
Br 0.916 0.183 0.076
Br 0.175 0.607 0.723
Br 0.808 0.217 0.286
Ba has 6 or 7 Br at 3.18–3.60 Å; Ge has 4 Br at 2.27–2.31 Å.
By those neighbours, the Ba polyhedra share edges with one another and form sheets; no two Ge share an anion. All the bonds between cations and anions together form isolated groups and sheets.

A calculation below may use another cell or other axes, or relax the structure again.

## Charges and bonding of Ba2Ge3Br16 in polymorph S4

It is one ordered structure, in space group P1.

Bader's analysis divides space at the surfaces across which the electron density has no gradient, so that each nucleus has a basin. The basins were found in the density of all electrons, rebuilt from the projector-augmented waves, with the weights of Yu and Trinkle in critic2. The smooth valence density was then added up in them, since a grid can't resolve the cusps at the nuclei.

The cell has 42 atoms, and these vectors in Å, which fix the axes x, y and z and all fractional coordinates: a₁ = (8.4280, 0.0038, -0.0106); a₂ = (0.0616, 9.8806, -0.0056); a₃ = (2.4923, 2.6071, 18.6759). The density is that of r²SCAN+rVV10 in VASP at 600 eV, on a 2×2×1 mesh of k-points, and is tabulated on a grid of 128×144×288 points.

```
       N       E                     dE             d eps       ncg     rms          rms(c)
DAV:   1    -0.657054438723E+03   -0.65705E+03   -0.78576E+00  2128   0.129E+01    0.174E+00
DAV:   2    -0.657049025251E+03    0.54135E-02   -0.89032E-01  2744   0.517E+00    0.152E+00
DAV:   3    -0.657041952417E+03    0.70728E-02   -0.10485E-01  2856   0.129E+00    0.106E+00
DAV:   4    -0.657030737124E+03    0.11215E-01   -0.30757E-02  2632   0.844E-01    0.515E-01
DAV:   5    -0.657029308608E+03    0.14285E-02   -0.14563E-02  2720   0.367E-01    0.150E-01
DAV:   6    -0.657028681507E+03    0.62710E-03   -0.31074E-03  2944   0.197E-01    0.493E-02
DAV:   7    -0.657028700360E+03   -0.18853E-04   -0.10493E-03  2424   0.836E-02    0.434E-02
DAV:   8    -0.657028607135E+03    0.93225E-04   -0.97516E-05  1936   0.396E-02    0.277E-02
DAV:   9    -0.657028601779E+03    0.53557E-05   -0.11011E-04  1904   0.315E-02
   1 F= -.65702860E+03 E0= -.65702860E+03  d E =-.134733E-27
```

This is critic2's table, with the atoms in order of atomic number. Volumes are in bohr³, each of 0.14818 Å³. The last column has the valence electrons in each basin, and the columns cp, ncp and mult, which label the sites, aren't used. Nor are Pop and Lap, the sums of the whole density and its Laplacian, which the cusps spoil.

```
* Integrated atomic properties
# Integrable properties 1 to 4
# Id   cp   ncp   Name  Z   mult     Volume            Pop             Lap          electrons
  1    1    1      Ge   32  --   9.07079494E+01  2.98196848E+01 -3.37799460E-01  1.24851182E+01
  2    2    2      Ge   32  --   9.11503499E+01  2.89843079E+01 -3.24750396E-02  1.25001084E+01
  3    3    3      Ge   32  --   9.09412061E+01  2.96975714E+01  4.44206709E-01  1.24990351E+01
  4    4    4      Ge   32  --   9.09979414E+01  2.91168131E+01 -2.73464803E-01  1.25034526E+01
  5    5    5      Ge   32  --   8.76663292E+01  2.98459774E+01  1.34320560E-01  1.24905854E+01
  6    6    6      Ge   32  --   8.72986645E+01  3.37604200E+01  9.78545191E-02  1.24916084E+01
  7    7    7      Br   35  --   2.98635871E+02  3.45284534E+01  2.44433361E-01  7.40153322E+00
  8    8    8      Br   35  --   2.94086671E+02  3.40108268E+01 -7.54826815E-02  7.37641400E+00
  9    9    9      Br   35  --   2.82132265E+02  3.44940660E+01 -1.86704286E-01  7.36830006E+00
  10   10   10     Br   35  --   2.95393659E+02  3.37801299E+01  2.23076828E-01  7.37788880E+00
  11   11   11     Br   35  --   2.81456277E+02  3.44848819E+01  3.19029086E-01  7.41519738E+00
  12   12   12     Br   35  --   2.89619305E+02  3.42246269E+01 -1.42403661E-02  7.75810149E+00
  13   13   13     Br   35  --   3.03669756E+02  3.62636036E+01  1.31023971E-01  7.77773723E+00
  14   14   14     Br   35  --   2.91869103E+02  3.38881402E+01 -1.17648783E-01  7.37513031E+00
  15   15   15     Br   35  --   2.88234179E+02  3.55758374E+01  2.46438736E-01  7.75613852E+00
  16   16   16     Br   35  --   2.91030577E+02  3.38174758E+01 -1.19816978E-01  7.38818376E+00
  17   17   17     Br   35  --   2.86388662E+02  3.42548557E+01 -7.75314437E-03  7.41224460E+00
  18   18   18     Br   35  --   2.84310885E+02  3.43580883E+01  1.47521868E-01  7.37100591E+00
  19   19   19     Br   35  --   2.82860620E+02  3.38213945E+01 -2.54910364E-02  7.41229827E+00
  20   20   20     Br   35  --   2.83098235E+02  3.47039749E+01  6.16262220E-01  7.38531954E+00
  21   21   21     Br   35  --   2.98160055E+02  3.41464656E+01  6.81365952E-02  7.37412886E+00
  22   22   22     Br   35  --   2.83973884E+02  3.47170952E+01  2.27900815E-01  7.37779590E+00
  23   23   23     Br   35  --   3.05112436E+02  3.48035473E+01 -2.33220661E-01  7.77806573E+00
  24   24   24     Br   35  --   3.01020012E+02  3.47853049E+01 -1.28809084E-01  7.77742073E+00
  25   25   25     Br   35  --   3.03606776E+02  3.47753975E+01  2.14483372E-01  7.77231438E+00
  26   26   26     Br   35  --   2.90668800E+02  3.43273380E+01 -1.12730448E-01  7.75848012E+00
  27   27   27     Br   35  --   2.78453106E+02  3.55966025E+01 -5.88052006E-01  7.37526733E+00
  28   28   28     Br   35  --   2.68579908E+02  3.39461523E+01  3.70095988E-01  7.37478854E+00
  29   29   29     Br   35  --   2.69087444E+02  3.41097499E+01 -1.74682547E-01  7.37315485E+00
  30   30   30     Br   35  --   2.74720554E+02  3.87572713E+01  1.51834889E-01  7.37035606E+00
  31   31   31     Br   35  --   2.86146622E+02  3.43452096E+01  7.94372713E-02  7.38488976E+00
  32   32   32     Br   35  --   2.69178519E+02  3.42321984E+01 -3.03223833E-02  7.37475933E+00
  33   33   33     Br   35  --   2.91641919E+02  3.45823852E+01 -1.47003529E-01  7.38281705E+00
  34   34   34     Br   35  --   2.67218042E+02  3.41017202E+01  3.63464679E-02  7.37453829E+00
  35   35   35     Br   35  --   2.85304053E+02  3.39084724E+01 -5.39865458E-01  7.36795234E+00
  36   36   36     Br   35  --   3.07600296E+02  3.54605896E+01  1.17840151E-01  7.77589301E+00
  37   37   37     Br   35  --   2.68605166E+02  3.38843376E+01 -2.82734652E-01  7.35722998E+00
  38   38   38     Br   35  --   2.77161952E+02  3.39076578E+01 -2.10004635E-01  7.37099077E+00
  39   39   39     Ba   56  --   1.92909971E+02  5.26513844E+01  2.07590129E-01  8.43463675E+00
  40   40   40     Ba   56  --   1.92856901E+02  6.31599003E+01 -6.75786448E-01  8.43454441E+00
  41   41   41     Ba   56  --   1.91492564E+02  5.22799603E+01  6.68747107E-02  8.43493397E+00
  42   42   42     Ba   56  --   2.02626948E+02  5.27721297E+01  1.69380182E-01  8.42963761E+00
------------------------------------------------------------------------------------------------
  Sum                            1.04976744E+04  1.50868200E+03 -5.65630875E-12  3.47999997E+02
```

critic2 took 23.2 s, reading the grids included, with 16 threads (Intel(R) Xeon(R) Processor).

The basins hold 348.000 of the cell's 348 valence electrons, and fill 1555.60 of its 1555.59 Å³. An atom's charge is the valence count that the calculation gives it, less the electrons N in its basin. Its radius is that of a sphere of the basin's volume.

| Site | Atoms | Fractional position | Valence | N | Charge (e) | Volume (Å³) | Radius (Å) |
| --- | --- | --- | --- | --- | --- | --- | --- |
| Ba1 | 1 | 0.235 0.658 0.040 | 10 | 8.435 | +1.565 | 28.59 | 1.90 |
| Ba2 | 1 | 0.249 0.182 0.972 | 10 | 8.434 | +1.566 | 28.58 | 1.90 |
| Ba3 | 1 | 0.738 0.926 0.031 | 10 | 8.435 | +1.565 | 28.38 | 1.89 |
| Ba4 | 1 | 0.749 0.432 0.988 | 10 | 8.430 | +1.570 | 30.03 | 1.93 |
| Ge1 | 1 | 0.661 0.834 0.729 | 14 | 12.485 | +1.515 | 13.44 | 1.47 |
| Ge2 | 1 | 0.308 0.441 0.286 | 14 | 12.500 | +1.500 | 13.51 | 1.48 |
| Ge3 | 1 | 0.809 0.987 0.284 | 14 | 12.499 | +1.501 | 13.48 | 1.48 |
| Ge4 | 1 | 0.175 0.376 0.727 | 14 | 12.504 | +1.496 | 13.48 | 1.48 |
| Ge5 | 1 | 0.742 0.298 0.488 | 14 | 12.491 | +1.509 | 12.99 | 1.46 |
| Ge6 | 1 | 0.228 0.786 0.524 | 14 | 12.492 | +1.508 | 12.94 | 1.46 |
| Br1 | 1 | 0.665 0.600 0.736 | 7 | 7.402 | -0.402 | 44.25 | 2.19 |
| Br2 | 1 | 0.543 0.539 0.229 | 7 | 7.376 | -0.376 | 43.58 | 2.18 |
| Br3 | 1 | 0.311 0.211 0.284 | 7 | 7.368 | -0.368 | 41.81 | 2.15 |
| Br4 | 1 | 0.418 0.899 0.780 | 7 | 7.378 | -0.378 | 43.77 | 2.19 |
| Br5 | 1 | 0.383 0.286 0.786 | 7 | 7.415 | -0.415 | 41.71 | 2.15 |
| Br6 | 1 | 0.360 0.934 0.089 | 7 | 7.758 | -0.758 | 42.92 | 2.17 |
| Br7 | 1 | 0.118 0.486 0.925 | 7 | 7.778 | -0.778 | 45.00 | 2.21 |
| Br8 | 1 | 0.051 0.922 0.231 | 7 | 7.375 | -0.375 | 43.25 | 2.18 |
| Br9 | 1 | 0.857 0.633 0.098 | 7 | 7.756 | -0.756 | 42.71 | 2.17 |
| Br10 | 1 | 0.942 0.282 0.790 | 7 | 7.388 | -0.388 | 43.13 | 2.18 |
| Br11 | 1 | 0.611 0.934 0.219 | 7 | 7.412 | -0.412 | 42.44 | 2.16 |
| Br12 | 1 | 0.754 0.869 0.396 | 7 | 7.371 | -0.371 | 42.13 | 2.16 |
| Br13 | 1 | 0.104 0.531 0.224 | 7 | 7.412 | -0.412 | 41.92 | 2.15 |
| Br14 | 1 | 0.700 0.929 0.611 | 7 | 7.385 | -0.385 | 41.95 | 2.16 |
| Br15 | 1 | 0.863 0.901 0.785 | 7 | 7.374 | -0.374 | 44.18 | 2.19 |
| Br16 | 1 | 0.260 0.491 0.400 | 7 | 7.378 | -0.378 | 42.08 | 2.16 |
| Br17 | 1 | 0.400 0.364 0.076 | 7 | 7.778 | -0.778 | 45.21 | 2.21 |
| Br18 | 1 | 0.577 0.713 0.944 | 7 | 7.777 | -0.777 | 44.61 | 2.20 |
| Br19 | 1 | 0.085 0.910 0.936 | 7 | 7.772 | -0.772 | 44.99 | 2.21 |
| Br20 | 1 | 0.629 0.173 0.918 | 7 | 7.758 | -0.758 | 43.07 | 2.17 |
| Br21 | 1 | 0.767 0.493 0.407 | 7 | 7.375 | -0.375 | 41.26 | 2.14 |
| Br22 | 1 | 0.003 0.652 0.540 | 7 | 7.375 | -0.375 | 39.80 | 2.12 |
| Br23 | 1 | 0.967 0.170 0.473 | 7 | 7.373 | -0.373 | 39.87 | 2.12 |
| Br24 | 1 | 0.204 0.939 0.605 | 7 | 7.370 | -0.370 | 40.71 | 2.13 |
| Br25 | 1 | 0.257 0.904 0.411 | 7 | 7.385 | -0.385 | 42.40 | 2.16 |
| Br26 | 1 | 0.522 0.177 0.472 | 7 | 7.375 | -0.375 | 39.89 | 2.12 |
| Br27 | 1 | 0.711 0.357 0.601 | 7 | 7.383 | -0.383 | 43.22 | 2.18 |
| Br28 | 1 | 0.449 0.655 0.538 | 7 | 7.375 | -0.375 | 39.60 | 2.11 |
| Br29 | 1 | 0.210 0.310 0.616 | 7 | 7.368 | -0.368 | 42.28 | 2.16 |
| Br30 | 1 | 0.916 0.183 0.076 | 7 | 7.776 | -0.776 | 45.58 | 2.22 |
| Br31 | 1 | 0.175 0.607 0.723 | 7 | 7.357 | -0.357 | 39.80 | 2.12 |
| Br32 | 1 | 0.808 0.217 0.286 | 7 | 7.371 | -0.371 | 41.07 | 2.14 |

For an error bar the charges were found again in r²SCAN with lighter settings: 500 eV, a 2×2×1 mesh, a grid of 100×120×240 points and no rVV10.

```
* Integrated atomic properties
# Integrable properties 1 to 4
# Id   cp   ncp   Name  Z   mult     Volume            Pop             Lap          electrons
  1    1    1      Ge   32  --   9.09144386E+01  4.23278425E+01 -4.01431001E+00  1.24921440E+01
  2    2    2      Ge   32  --   9.13244805E+01  2.92453114E+01 -6.90167070E-01  1.25033550E+01
  3    3    3      Ge   32  --   9.11415485E+01  2.93434109E+01 -6.23193091E-01  1.25028169E+01
  4    4    4      Ge   32  --   9.12748067E+01  2.89168680E+01 -1.37042619E+00  1.25087480E+01
  5    5    5      Ge   32  --   8.78964194E+01  3.08845065E+01  6.26738779E-01  1.24941650E+01
  6    6    6      Ge   32  --   8.75451764E+01  3.04363434E+01  4.06648254E-01  1.24956937E+01
  7    7    7      Br   35  --   2.98776070E+02  3.38786676E+01  3.94602265E+00  7.39775983E+00
  8    8    8      Br   35  --   2.93964741E+02  3.41051171E+01 -2.41216378E-01  7.37486138E+00
  9    9    9      Br   35  --   2.82244921E+02  3.43765012E+01  3.90019304E-01  7.36780421E+00
  10   10   10     Br   35  --   2.95204018E+02  3.72591227E+01  5.10102612E-01  7.37587083E+00
  11   11   11     Br   35  --   2.81368688E+02  3.39390435E+01 -1.87885342E-01  7.41375406E+00
  12   12   12     Br   35  --   2.89449513E+02  3.76844462E+01 -5.88004477E-01  7.75975914E+00
  13   13   13     Br   35  --   3.04080448E+02  3.51124492E+01 -1.07199365E+00  7.78029557E+00
  14   14   14     Br   35  --   2.91712385E+02  3.42488293E+01  1.15486068E-01  7.37344462E+00
  15   15   15     Br   35  --   2.88067798E+02  3.42625498E+01 -7.89403505E-01  7.75775829E+00
  16   16   16     Br   35  --   2.90711268E+02  3.40108558E+01  3.15071359E-01  7.38667662E+00
  17   17   17     Br   35  --   2.86205110E+02  3.41550022E+01 -3.49549523E-01  7.41099681E+00
  18   18   18     Br   35  --   2.84455052E+02  3.37606082E+01  6.24873920E-01  7.37056508E+00
  19   19   19     Br   35  --   2.82728424E+02  3.38703300E+01 -2.47700227E-01  7.41116064E+00
  20   20   20     Br   35  --   2.83228629E+02  3.38454072E+01 -5.69632765E-01  7.38444845E+00
  21   21   21     Br   35  --   2.98028677E+02  3.38155247E+01 -1.00092981E+00  7.37241590E+00
  22   22   22     Br   35  --   2.84100378E+02  5.33421577E+01  3.53548130E-01  7.37694213E+00
  23   23   23     Br   35  --   3.05260726E+02  3.45540140E+01 -5.77324242E-01  7.78044833E+00
  24   24   24     Br   35  --   3.01063230E+02  3.41064568E+01  2.16711131E+00  7.77958467E+00
  25   25   25     Br   35  --   3.03444959E+02  3.41382562E+01  3.45727780E-01  7.77426928E+00
  26   26   26     Br   35  --   2.90494428E+02  3.52004617E+01 -1.38392486E+00  7.76013557E+00
  27   27   27     Br   35  --   2.78576563E+02  3.43164964E+01 -1.16154515E+00  7.37431446E+00
  28   28   28     Br   35  --   2.68197641E+02  3.41116578E+01  9.75666982E-02  7.37254013E+00
  29   29   29     Br   35  --   2.68729864E+02  3.37162241E+01 -2.22843839E-01  7.37143169E+00
  30   30   30     Br   35  --   2.74785043E+02  3.38398653E+01 -1.63315989E+00  7.37036606E+00
  31   31   31     Br   35  --   2.86232457E+02  3.37215308E+01 -1.49753020E+00  7.38405335E+00
  32   32   32     Br   35  --   2.68829450E+02  3.38388117E+01  2.31150822E-01  7.37327739E+00
  33   33   33     Br   35  --   2.91734187E+02  3.52392272E+01 -9.88718144E-01  7.38253454E+00
  34   34   34     Br   35  --   2.66855475E+02  3.40578542E+01  1.91943242E+00  7.37281949E+00
  35   35   35     Br   35  --   2.85516044E+02  4.61992890E+01  3.41751789E+00  7.36752562E+00
  36   36   36     Br   35  --   3.07732917E+02  3.42818046E+01 -2.05099902E-01  7.77810255E+00
  37   37   37     Br   35  --   2.68738948E+02  3.37192243E+01  4.48386123E-01  7.35457934E+00
  38   38   38     Br   35  --   2.77353253E+02  3.40442613E+01  7.80161229E-01  7.36963592E+00
  39   39   39     Ba   56  --   1.92899402E+02  5.14617505E+01  1.34507303E-01  8.43198741E+00
  40   40   40     Ba   56  --   1.92842491E+02  5.56516123E+01  1.31466399E+00  8.43191706E+00
  41   41   41     Ba   56  --   1.91466902E+02  5.23274556E+01 -7.84482789E-01  8.43216556E+00
  42   42   42     Ba   56  --   2.02497463E+02  6.75297836E+01  2.05430442E+00  8.42687493E+00
------------------------------------------------------------------------------------------------
  Sum                            1.04976744E+04  1.54887693E+03 -1.81969995E-11  3.48000000E+02
```

critic2 took 10.7 s, reading the grids included, with 16 threads (AMD EPYC).

Then they were found with those settings in the hybrid HSE06.

```
       N       E                     dE             d eps       ncg     rms          rms(c)
DAV:   1    -0.168662744755E+03   -0.16866E+03   -0.72225E+00  2016   0.139E+01    0.329E+00
DAV:   2    -0.168731100911E+03   -0.68356E-01   -0.46418E-01  2056   0.277E+00    0.202E+00
DAV:   3    -0.168734795789E+03   -0.36949E-02   -0.50819E-02  2768   0.120E+00    0.166E+00
DAV:   4    -0.168734635587E+03    0.16020E-03   -0.42747E-03  1440   0.267E-01    0.124E+00
DAV:   5    -0.168734643831E+03   -0.82442E-05   -0.13032E-03   888   0.202E-01    0.926E-01
DAV:   6    -0.168734722321E+03   -0.78490E-04   -0.80041E-04   832   0.214E-01    0.694E-01
DAV:   7    -0.168734824990E+03   -0.10267E-03   -0.79561E-04   832   0.196E-01    0.519E-01
DAV:   8    -0.168734926951E+03   -0.10196E-03   -0.70092E-04   832   0.214E-01    0.388E-01
DAV:   9    -0.168735014753E+03   -0.87801E-04   -0.62961E-04   832   0.187E-01    0.290E-01
DAV:  10    -0.168735084737E+03   -0.69984E-04   -0.51743E-04   832   0.187E-01    0.217E-01
DAV:  11    -0.168735136550E+03   -0.51813E-04   -0.42215E-04   832   0.158E-01    0.163E-01
DAV:  12    -0.168735173077E+03   -0.36526E-04   -0.33020E-04   832   0.151E-01    0.122E-01
DAV:  13    -0.168735197557E+03   -0.24480E-04   -0.25885E-04   832   0.125E-01    0.917E-02
DAV:  14    -0.168735213486E+03   -0.15929E-04   -0.20058E-04   832   0.117E-01
   1 F= -.16873521E+03 E0= -.16873521E+03  d E =-.168932E-15
```

```
* Integrated atomic properties
# Integrable properties 1 to 4
# Id   cp   ncp   Name  Z   mult     Volume            Pop             Lap          electrons
  1    1    1      Ge   32  --   8.95206649E+01  4.22857804E+01 -4.05598884E+00  1.24508338E+01
  2    2    2      Ge   32  --   8.98952632E+01  2.92019197E+01 -5.93285785E-01  1.24603671E+01
  3    3    3      Ge   32  --   8.97088241E+01  2.93001128E+01 -5.83016052E-01  1.24599552E+01
  4    4    4      Ge   32  --   8.98467598E+01  2.88733218E+01 -1.35027430E+00  1.24656641E+01
  5    5    5      Ge   32  --   8.66156070E+01  3.08432559E+01  6.71098852E-01  1.24533895E+01
  6    6    6      Ge   32  --   8.62760691E+01  3.03948376E+01  3.81114650E-01  1.24546504E+01
  7    7    7      Br   35  --   2.99280987E+02  3.38885100E+01  3.70936128E+00  7.40850206E+00
  8    8    8      Br   35  --   2.94494691E+02  3.41150961E+01 -2.28311233E-01  7.38558233E+00
  9    9    9      Br   35  --   2.82565916E+02  3.43854332E+01  3.07042512E-01  7.37761457E+00
  10   10   10     Br   35  --   2.95700597E+02  3.72693426E+01  4.50678829E-01  7.38691173E+00
  11   11   11     Br   35  --   2.81696615E+02  3.39492119E+01 -2.17316665E-01  7.42453788E+00
  12   12   12     Br   35  --   2.89654534E+02  3.76906298E+01 -5.45125141E-01  7.76428604E+00
  13   13   13     Br   35  --   3.04278579E+02  3.51145256E+01 -9.57999923E-01  7.78010742E+00
  14   14   14     Br   35  --   2.92187232E+02  3.42587771E+01  1.46234573E-01  7.38423289E+00
  15   15   15     Br   35  --   2.88266056E+02  3.42687329E+01 -6.86048904E-01  7.76228869E+00
  16   16   16     Br   35  --   2.91115616E+02  3.40210217E+01  3.49708876E-01  7.39752503E+00
  17   17   17     Br   35  --   2.86595879E+02  3.41654764E+01 -3.38957966E-01  7.42216944E+00
  18   18   18     Br   35  --   2.84758673E+02  3.37692895E+01  6.10314828E-01  7.37986632E+00
  19   19   19     Br   35  --   2.83092130E+02  3.38805938E+01 -2.15218106E-01  7.42199461E+00
  20   20   20     Br   35  --   2.83559184E+02  3.38543451E+01 -5.43294816E-01  7.39396402E+00
  21   21   21     Br   35  --   2.98502952E+02  3.38257954E+01 -9.44048791E-01  7.38353572E+00
  22   22   22     Br   35  --   2.84383711E+02  5.33502877E+01  3.11602308E-01  7.38580540E+00
  23   23   23     Br   35  --   3.05414544E+02  3.45564099E+01 -5.54545772E-01  7.78039527E+00
  24   24   24     Br   35  --   3.01153976E+02  3.41084999E+01  2.20032060E+00  7.77937741E+00
  25   25   25     Br   35  --   3.03597855E+02  3.41427434E+01  3.20321427E-01  7.77687962E+00
  26   26   26     Br   35  --   2.90718363E+02  3.52063878E+01 -1.30990273E+00  7.76445563E+00
  27   27   27     Br   35  --   2.78970362E+02  3.43270105E+01 -1.14772089E+00  7.38568384E+00
  28   28   28     Br   35  --   2.68576230E+02  3.41221443E+01  8.70096959E-02  7.38358264E+00
  29   29   29     Br   35  --   2.69104236E+02  3.37263902E+01 -2.28190598E-01  7.38218310E+00
  30   30   30     Br   35  --   2.75149052E+02  3.38502646E+01 -1.60956081E+00  7.38149746E+00
  31   31   31     Br   35  --   2.86690553E+02  3.37325783E+01 -1.53752725E+00  7.39601838E+00
  32   32   32     Br   35  --   2.69221820E+02  3.38489996E+01  2.23704992E-01  7.38408417E+00
  33   33   33     Br   35  --   2.92236605E+02  3.52501903E+01 -7.68764884E-01  7.39445931E+00
  34   34   34     Br   35  --   2.67229549E+02  3.40680563E+01  1.85161916E+00  7.38354249E+00
  35   35   35     Br   35  --   2.85810731E+02  4.62081903E+01  3.55815430E+00  7.37700367E+00
  36   36   36     Br   35  --   3.07990764E+02  3.42841765E+01 -2.06253419E-01  7.77818398E+00
  37   37   37     Br   35  --   2.69030191E+02  3.37277245E+01  4.17149639E-01  7.36376347E+00
  38   38   38     Br   35  --   2.77723155E+02  3.40533014E+01  7.04161904E-01  7.37946591E+00
  39   39   39     Ba   56  --   1.92227489E+02  5.14584017E+01  1.70558410E-01  8.42744988E+00
  40   40   40     Ba   56  --   1.92162292E+02  5.56482501E+01  1.21508649E+00  8.42739535E+00
  41   41   41     Ba   56  --   1.90794635E+02  5.23242492E+01 -8.38871249E-01  8.42789083E+00
  42   42   42     Ba   56  --   2.01875488E+02  6.75273987E+01  1.77498081E+00  8.42290279E+00
------------------------------------------------------------------------------------------------
  Sum                            1.04976744E+04  1.54887766E+03 -1.91402449E-12  3.48000000E+02
```

The error bar is the root of the sum of the squares of the two changes in each element's mean. It covers the settings and the choice between these two functionals, and not the choice of how to divide space. The runs have the same k-points, so it doesn't cover those either.

| Element | First run (e) | Lighter settings (e) | HSE06 (e) | ± |
| --- | --- | --- | --- | --- |
| Ba | +1.567 | +1.569 | +1.574 | 0.005 |
| Ge | +1.505 | +1.501 | +1.542 | 0.042 |
| Br | -0.478 | -0.478 | -0.486 | 0.008 |

Hirshfeld's rule divides space otherwise. It shares the density at each point among the atoms in proportion to their free, neutral densities, and usually gives smaller charges. Here it was applied to the smooth valence density of the first run.

```
* Integrated atomic properties
# Integrable properties 1 to 4
# Id   cp   ncp   Name  Z   mult     Volume            Pop             Lap          electrons
  1    1    1      Ge   32  --   1.95556613E+02  3.10275239E+01  1.63875833E+00  1.36056124E+01
  2    2    2      Ge   32  --   1.93454844E+02  3.01754042E+01  1.61723926E+00  1.36040544E+01
  3    3    3      Ge   32  --   1.91562203E+02  3.08907720E+01  1.61496354E+00  1.36052382E+01
  4    4    4      Ge   32  --   1.89096604E+02  3.03042600E+01  1.60940002E+00  1.36042342E+01
  5    5    5      Ge   32  --   1.78944755E+02  3.10598297E+01  1.66397615E+00  1.36169519E+01
  6    6    6      Ge   32  --   1.77641878E+02  3.49747493E+01  1.64098338E+00  1.36182216E+01
  7    7    7      Br   35  --   2.58456261E+02  3.42003128E+01 -4.81487881E-01  7.09492683E+00
  8    8    8      Br   35  --   2.53128408E+02  3.36718633E+01 -5.24623078E-01  7.06016896E+00
  9    9    9      Br   35  --   2.55597845E+02  3.41864404E+01 -4.24528151E-01  7.08316262E+00
  10   10   10     Br   35  --   2.59785140E+02  3.34521194E+01 -4.86713557E-01  7.07212758E+00
  11   11   11     Br   35  --   2.41186575E+02  3.40951631E+01 -6.69548451E-01  7.04824467E+00
  12   12   12     Br   35  --   2.12974236E+02  3.36559300E+01 -1.25836166E+00  7.20319810E+00
  13   13   13     Br   35  --   2.19955288E+02  3.56818817E+01 -1.28646912E+00  7.21042437E+00
  14   14   14     Br   35  --   2.53958026E+02  3.35521863E+01 -5.11039667E-01  7.06196003E+00
  15   15   15     Br   35  --   2.11503117E+02  3.50052457E+01 -1.26434318E+00  7.19945259E+00
  16   16   16     Br   35  --   2.47711672E+02  3.34593160E+01 -5.82104984E-01  7.05255848E+00
  17   17   17     Br   35  --   2.45013764E+02  3.38690111E+01 -6.59337001E-01  7.04925779E+00
  18   18   18     Br   35  --   2.58728576E+02  3.40574497E+01 -4.06430269E-01  7.09243744E+00
  19   19   19     Br   35  --   2.42304257E+02  3.34350187E+01 -6.61391271E-01  7.04887525E+00
  20   20   20     Br   35  --   2.56397809E+02  3.43995898E+01 -4.22746237E-01  7.10304165E+00
  21   21   21     Br   35  --   2.61781527E+02  3.38214753E+01 -4.80850468E-01  7.07162932E+00
  22   22   22     Br   35  --   2.56014103E+02  3.44122467E+01 -4.20298087E-01  7.09540096E+00
  23   23   23     Br   35  --   2.21117692E+02  3.42194638E+01 -1.28822326E+00  7.20820816E+00
  24   24   24     Br   35  --   2.15035429E+02  3.41986761E+01 -1.30000705E+00  7.20528087E+00
  25   25   25     Br   35  --   2.21221495E+02  3.41999020E+01 -1.26404170E+00  7.21027236E+00
  26   26   26     Br   35  --   2.12819721E+02  3.37566635E+01 -1.25952402E+00  7.20159772E+00
  27   27   27     Br   35  --   2.57266717E+02  3.52935051E+01 -4.10027248E-01  7.09407850E+00
  28   28   28     Br   35  --   2.45998280E+02  3.36451897E+01 -4.02288512E-01  7.09575558E+00
  29   29   29     Br   35  --   2.46221408E+02  3.38097379E+01 -4.08327011E-01  7.09515229E+00
  30   30   30     Br   35  --   2.54847969E+02  3.84559501E+01 -4.00740240E-01  7.09111474E+00
  31   31   31     Br   35  --   2.61000051E+02  3.40399560E+01 -4.13915072E-01  7.10115720E+00
  32   32   32     Br   35  --   2.46552654E+02  3.39299786E+01 -4.10995565E-01  7.09445916E+00
  33   33   33     Br   35  --   2.65066017E+02  3.42762502E+01 -4.22788095E-01  7.09810569E+00
  34   34   34     Br   35  --   2.44768137E+02  3.38006400E+01 -4.04846347E-01  7.09535758E+00
  35   35   35     Br   35  --   2.59015205E+02  3.36072592E+01 -4.04682738E-01  7.08889969E+00
  36   36   36     Br   35  --   2.22126259E+02  3.48731134E+01 -1.29705283E+00  7.20286512E+00
  37   37   37     Br   35  --   2.45361439E+02  3.35741229E+01 -4.30348859E-01  7.07012899E+00
  38   38   38     Br   35  --   2.50090253E+02  3.35938576E+01 -4.38488867E-01  7.07976678E+00
  39   39   39     Ba   56  --   3.87500085E+02  5.39498072E+01  2.95768565E+00  9.70173253E+00
  40   40   40     Ba   56  --   3.86215643E+02  6.44590822E+01  2.95315112E+00  9.70252104E+00
  41   41   41     Ba   56  --   3.76824682E+02  5.35815345E+01  2.96354052E+00  9.70495179E+00
  42   42   42     Ba   56  --   4.17871794E+02  5.40295203E+01  2.83687251E+00  9.65741191E+00
------------------------------------------------------------------------------------------------
  Sum                            1.04976744E+04  1.50868200E+03  3.20258042E-10  3.47999997E+02
```

critic2 took 42.3 s, reading the grids included, with 16 threads (Intel(R) Xeon(R) Processor).

| Element | Valence | Mean N | Hirshfeld charge (e) | Bader charge (e) |
| --- | --- | --- | --- | --- |
| Ba | 10 | 9.692 | +0.308 | +1.567 |
| Ge | 14 | 13.609 | +0.391 | +1.505 |
| Br | 7 | 7.112 | -0.112 | -0.478 |

The nominal charges are oxidation states that were assumed with the composition, and not calculated, so they need not be this structure's. Against them the mean Bader charges are Ba +1.57 for +2 (78%), Ge +1.51 for +4 (38%) and Br -0.48 for -1 (48%).

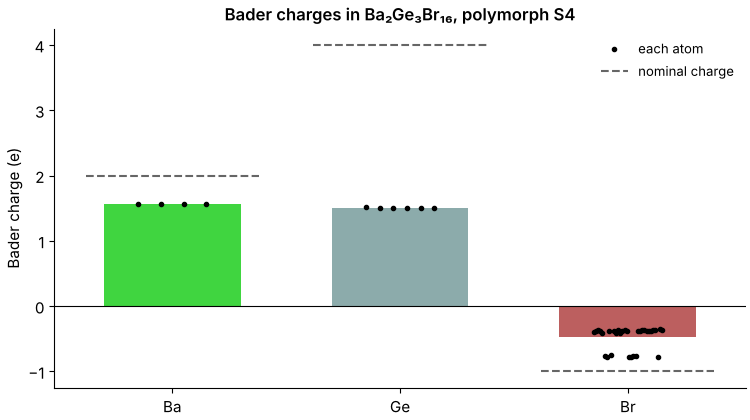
The Bader charge of each atom (dots) and each element's mean (bars), with the assumed nominal charges (dashed).

Neighbours are pairs with no third atom in the sphere that they span, and within 1.2 times either atom's nearest distance, with each distance scaled by the two covalent radii. A contact with under a fifth of the density of the densest one between the same elements is left out, as is one whose line dips twice. Along each pair's straight line the density of all electrons was interpolated, and its least value found. That lies close to the bond critical point of an unbent bond. It is low where closed shells touch, and higher where electrons are shared. Its place divides the distance into two radii.

| Pair | Distance (Å) | In the cell | Least density (e/Å³) | First radius (Å) | Second radius (Å) |
| --- | --- | --- | --- | --- | --- |
| Ge4–Br31 | 2.270 | 1 | 0.698 | 1.00 | 1.27 |
| Ge2–Br3 | 2.275 | 1 | 0.690 | 1.02 | 1.25 |
| Ge3–Br32 | 2.277 | 1 | 0.688 | 1.00 | 1.28 |
| Ge2–Br16 | 2.278 | 1 | 0.686 | 1.00 | 1.28 |
| Ge3–Br8 | 2.279 | 1 | 0.689 | 1.03 | 1.25 |
| Ge4–Br29 | 2.280 | 1 | 0.683 | 1.00 | 1.28 |
| Ge6–Br24 | 2.280 | 1 | 0.685 | 1.00 | 1.28 |
| Ge1–Br15 | 2.281 | 1 | 0.687 | 1.00 | 1.28 |
| Ge3–Br12 | 2.281 | 1 | 0.685 | 1.03 | 1.25 |
| Ge2–Br2 | 2.282 | 1 | 0.685 | 1.00 | 1.28 |
| Ge1–Br14 | 2.283 | 1 | 0.682 | 1.00 | 1.28 |
| Ge5–Br23 | 2.283 | 1 | 0.682 | 1.00 | 1.28 |
| Ge5–Br21 | 2.283 | 1 | 0.681 | 1.00 | 1.28 |
| Ge1–Br4 | 2.284 | 1 | 0.679 | 1.00 | 1.28 |
| Ge5–Br26 | 2.284 | 1 | 0.679 | 1.00 | 1.28 |
| Ge6–Br22 | 2.284 | 1 | 0.680 | 1.00 | 1.28 |
| Ge6–Br28 | 2.284 | 1 | 0.679 | 1.00 | 1.28 |
| Ge6–Br25 | 2.289 | 1 | 0.673 | 1.01 | 1.28 |
| Ge5–Br27 | 2.291 | 1 | 0.672 | 1.01 | 1.28 |
| Ge4–Br10 | 2.292 | 1 | 0.675 | 1.01 | 1.28 |
| Ge1–Br1 | 2.293 | 1 | 0.667 | 1.01 | 1.28 |
| Ge2–Br13 | 2.311 | 1 | 0.650 | 1.02 | 1.29 |
| Ge3–Br11 | 2.311 | 1 | 0.651 | 1.02 | 1.29 |
| Ge4–Br5 | 2.314 | 1 | 0.648 | 1.02 | 1.30 |
| Ba4–Br18 | 3.180 | 1 | 0.164 | 1.56 | 1.62 |
| Ba1–Br7 | 3.207 | 1 | 0.154 | 1.57 | 1.64 |
| Ba4–Br30 | 3.207 | 1 | 0.156 | 1.57 | 1.64 |
| Ba4–Br7 | 3.208 | 1 | 0.155 | 1.57 | 1.64 |
| Ba3–Br9 | 3.209 | 1 | 0.154 | 1.57 | 1.64 |
| Ba1–Br18 | 3.213 | 1 | 0.153 | 1.57 | 1.64 |
| Ba4–Br17 | 3.216 | 1 | 0.153 | 1.58 | 1.64 |
| Ba3–Br30 | 3.224 | 1 | 0.150 | 1.58 | 1.64 |
| Ba1–Br6 | 3.225 | 1 | 0.150 | 1.58 | 1.64 |
| Ba2–Br19 | 3.225 | 1 | 0.151 | 1.58 | 1.64 |
| Ba2–Br30 | 3.225 | 1 | 0.150 | 1.58 | 1.64 |
| Ba3–Br6 | 3.229 | 1 | 0.149 | 1.58 | 1.65 |
| Ba1–Br9 | 3.231 | 1 | 0.148 | 1.58 | 1.65 |
| Ba3–Br20 | 3.233 | 1 | 0.146 | 1.58 | 1.65 |
| Ba2–Br20 | 3.234 | 1 | 0.147 | 1.58 | 1.65 |
| Ba2–Br17 | 3.235 | 1 | 0.147 | 1.59 | 1.65 |
| Ba1–Br17 | 3.240 | 1 | 0.146 | 1.59 | 1.65 |
| Ba2–Br7 | 3.248 | 1 | 0.144 | 1.59 | 1.66 |
| Ba3–Br19 | 3.250 | 1 | 0.143 | 1.59 | 1.66 |
| Ba3–Br18 | 3.260 | 1 | 0.140 | 1.60 | 1.66 |
| Ba4–Br20 | 3.273 | 1 | 0.137 | 1.60 | 1.67 |
| Ba4–Br9 | 3.281 | 1 | 0.133 | 1.61 | 1.67 |
| Ba2–Br6 | 3.287 | 1 | 0.131 | 1.61 | 1.68 |
| Ba1–Br19 | 3.320 | 1 | 0.124 | 1.63 | 1.69 |
| Ba1–Br13 | 3.578 | 1 | 0.069 | 1.75 | 1.82 |
| Ba2–Br5 | 3.579 | 1 | 0.070 | 1.75 | 1.83 |
| Ba3–Br11 | 3.602 | 1 | 0.065 | 1.76 | 1.84 |

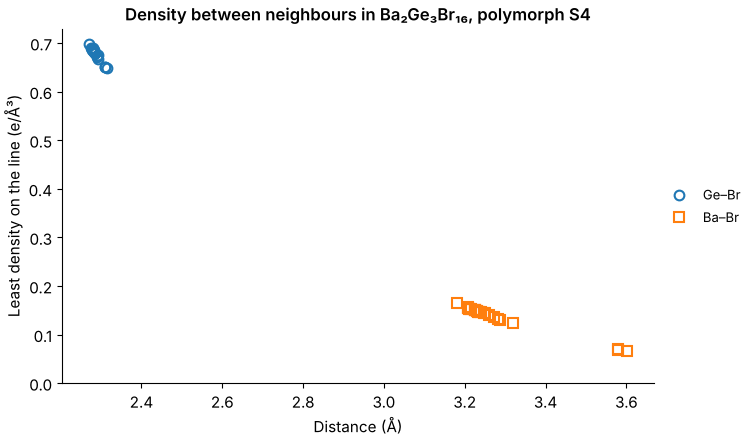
The least electron density on the straight line between each pair of neighbours, against their distance.

This is the density in e/Å³ along the densest contact of each pair of elements, against the share of the way from the first atom to the second.

| Share | Ge–Br, 2.27 Å | Ba–Br, 3.18 Å |
| --- | --- | --- |
| 0.15 | 33.1 | 13.1 |
| 0.20 | 10.7 | 3.49 |
| 0.25 | 3.57 | 1.72 |
| 0.30 | 1.5 | 0.979 |
| 0.35 | 0.898 | 0.533 |
| 0.40 | 0.724 | 0.294 |
| 0.45 | 0.699 | 0.187 |
| 0.50 | 0.734 | 0.165 |
| 0.55 | 0.835 | 0.203 |
| 0.60 | 0.995 | 0.299 |
| 0.65 | 1.23 | 0.472 |
| 0.70 | 1.64 | 0.759 |
| 0.75 | 2.86 | 1.19 |
| 0.80 | 8.22 | 2.03 |
| 0.85 | 31.6 | 6.46 |

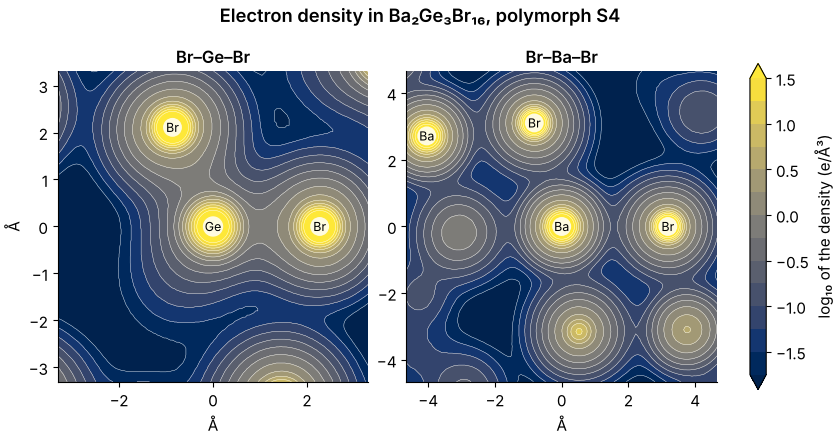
The density of all electrons in planes through Br–Ge–Br and Br–Ba–Br, with contours a quarter of a decade apart. Atoms within 0.35 Å of a plane are labelled.

The electron localisation function, ELF, is near 1 where electrons pair, 0.5 in a uniform gas, and near 0 between closed shells. It was found from the smooth valence orbitals on a grid of 50×60×120 points, so it is only qualitative near a nucleus, and means nothing inside the cores. These are its values along the same lines.

| Share | Ge–Br | Ba–Br |
| --- | --- | --- |
| 0.25 | 0.14 | 0.90 |
| 0.30 | 0.25 | 0.87 |
| 0.35 | 0.35 | 0.74 |
| 0.40 | 0.46 | 0.40 |
| 0.45 | 0.62 | 0.14 |
| 0.50 | 0.74 | 0.13 |
| 0.55 | 0.79 | 0.35 |
| 0.60 | 0.80 | 0.68 |
| 0.65 | 0.78 | 0.83 |
| 0.70 | 0.74 | 0.87 |
| 0.75 | 0.67 | 0.88 |

| Pair | Mean ELF where the density is least |
| --- | --- |
| Ge–Br | 0.59 |
| Ba–Br | 0.10 |

Its maxima above 0.6 that lie over 0.45 Å from every nucleus mark bonding pairs, lone pairs, or the closed outer shell of an anion or a cation. One this close to a heavy atom can lie inside its core. In a void with almost no density the function is unreliable. Those over 0.5 Å beyond the nearest atom's covalent radius aren't listed. This is the highest beside each site.

| Nearest site | ELF | Fractional position | Distance (Å) | Next nearest | Its distance (Å) |
| --- | --- | --- | --- | --- | --- |
| Br13 | 0.92 | 0.040 0.467 0.225 | 0.84 | Ge2 | 2.66 |
| Br5 | 0.92 | 0.400 0.217 0.767 | 0.82 | Ge4 | 2.58 |
| Br10 | 0.92 | 0.920 0.217 0.767 | 0.86 | Ge4 | 2.64 |
| Br31 | 0.92 | 0.160 0.617 0.767 | 0.85 | Ge4 | 2.59 |
| Br11 | 0.92 | 0.560 0.867 0.242 | 0.83 | Ge3 | 2.69 |
| Br3 | 0.92 | 0.320 0.200 0.242 | 0.83 | Ge2 | 2.62 |
| Br2 | 0.92 | 0.580 0.483 0.200 | 0.87 | Ge2 | 2.63 |
| Br8 | 0.92 | 0.100 0.000 0.217 | 0.87 | Ge3 | 2.61 |
| Br4 | 0.92 | 0.380 0.833 0.808 | 0.82 | Ge1 | 2.64 |
| Br22 | 0.92 | 0.000 0.617 0.583 | 0.84 | Ge6 | 2.59 |
| Br28 | 0.92 | 0.440 0.633 0.583 | 0.85 | Ge6 | 2.59 |
| Br32 | 0.92 | 0.820 0.250 0.242 | 0.85 | Ge3 | 2.61 |
| Br15 | 0.92 | 0.880 0.833 0.817 | 0.86 | Ge1 | 2.65 |
| Br12 | 0.92 | 0.660 0.883 0.408 | 0.82 | Ge3 | 2.61 |
| Br29 | 0.92 | 0.300 0.333 0.600 | 0.81 | Ge4 | 2.60 |
| Br21 | 0.92 | 0.860 0.517 0.408 | 0.82 | Ge5 | 2.59 |
| Br14 | 0.92 | 0.800 0.917 0.600 | 0.85 | Ge1 | 2.60 |
| Br26 | 0.92 | 0.540 0.100 0.492 | 0.82 | Ge5 | 2.59 |
| Br23 | 0.92 | 0.960 0.150 0.433 | 0.81 | Ge5 | 2.55 |
| Br24 | 0.92 | 0.300 0.967 0.600 | 0.85 | Ge6 | 2.56 |
| Br16 | 0.92 | 0.160 0.483 0.408 | 0.84 | Ge2 | 2.59 |
| Br25 | 0.92 | 0.300 0.850 0.383 | 0.85 | Ge6 | 2.66 |
| Br1 | 0.92 | 0.600 0.583 0.708 | 0.84 | Ge1 | 2.62 |
| Br27 | 0.92 | 0.760 0.300 0.625 | 0.82 | Ge5 | 2.63 |
| Ba1 | 0.91 | 0.320 0.650 0.058 | 0.83 | Br18 | 2.87 |
| Ba2 | 0.91 | 0.160 0.183 0.958 | 0.83 | Br30 | 2.84 |
| Ba3 | 0.91 | 0.820 0.917 0.050 | 0.82 | Br9 | 2.85 |
| Ba4 | 0.91 | 0.660 0.433 0.975 | 0.82 | Br17 | 2.75 |
| Br7 | 0.90 | 0.140 0.517 0.883 | 0.80 | Br31 | 3.04 |
| Br17 | 0.90 | 0.400 0.317 0.117 | 0.84 | Br3 | 3.21 |
| Br18 | 0.90 | 0.580 0.733 0.900 | 0.83 | Br4 | 3.08 |
| Br30 | 0.90 | 0.940 0.183 0.117 | 0.82 | Br32 | 3.32 |
| Br20 | 0.90 | 0.660 0.167 0.875 | 0.84 | Br10 | 2.85 |
| Br19 | 0.90 | 0.080 0.900 0.892 | 0.87 | Br15 | 2.90 |
| Br6 | 0.90 | 0.340 0.967 0.125 | 0.80 | Br8 | 2.94 |
| Br9 | 0.89 | 0.840 0.600 0.142 | 0.85 | Br2 | 2.84 |

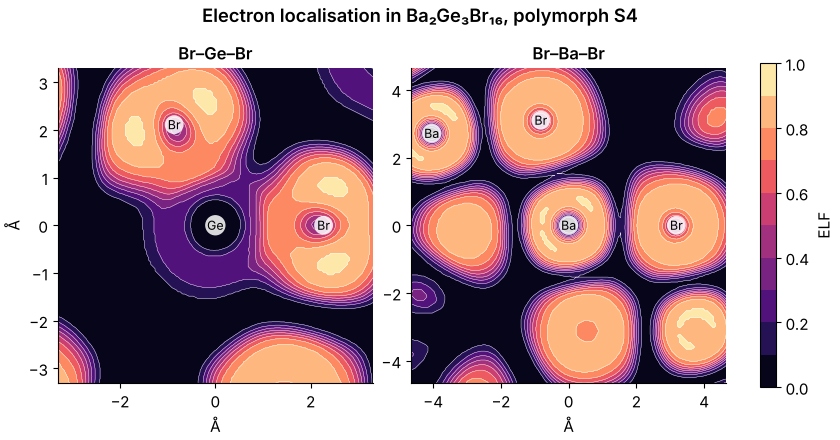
The electron localisation function of the valence electrons in planes through Br–Ge–Br and Br–Ba–Br. Atoms within 0.35 Å of a plane are labelled, and values inside their cores mean nothing. Any specks or ragged edges where the density is low are numerical noise.

VASP averages an electron's electrostatic energy in the smooth density over a small sphere round each nucleus. Between atoms of one element, a lower energy tends to bind the core electrons more tightly. It isn't a core level, which also feels exchange and correlation, and the true shape of the atom's own shells inside its sphere. So calculated core levels can split by more or less. These are VASP's values in eV, with the atoms in order of atomic number.

```
 average (electrostatic) potential at core
       1 -40.6029       2 -40.7199       3 -40.7231       4 -40.7854       5 -40.7349
       6 -40.7182       7 -70.1873       8 -70.3216       9 -70.2518      10 -70.1332
      11 -70.5167      12 -69.0618      13 -68.9624      14 -70.3031      15 -69.1600
      16 -70.4306      17 -70.4501      18 -70.2719      19 -70.4576      20 -70.1347
      21 -70.1341      22 -70.2579      23 -68.9087      24 -68.9402      25 -68.9526
      26 -69.1699      27 -70.2736      28 -70.2572      29 -70.2674      30 -70.2580
      31 -70.2774      32 -70.2652      33 -70.3032      34 -70.2626      35 -70.3187
      36 -68.9821      37 -70.3040      38 -70.2410      39 -91.9005      40 -91.9262
      41 -91.9168      42 -91.9469
```

| Site | Energy at the core (eV) | Below the element's mean (eV) | Madelung potential of the Bader charges (V) | Of the nominal charges (V) |
| --- | --- | --- | --- | --- |
| Ba1 | -91.900 | -0.02 | -9.88 | -14.17 |
| Ba2 | -91.926 | 0.00 | -9.84 | -14.09 |
| Ba3 | -91.917 | -0.01 | -9.93 | -14.39 |
| Ba4 | -91.947 | +0.02 | -9.69 | -13.77 |
| Ge1 | -40.603 | -0.11 | -11.22 | -28.27 |
| Ge2 | -40.720 | +0.01 | -10.84 | -27.84 |
| Ge3 | -40.723 | +0.01 | -10.96 | -28.10 |
| Ge4 | -40.785 | +0.07 | -10.73 | -27.76 |
| Ge5 | -40.735 | +0.02 | -10.85 | -27.67 |
| Ge6 | -40.718 | 0.00 | -10.87 | -27.77 |
| Br1 | -70.187 | +0.22 | +3.92 | +10.99 |
| Br2 | -70.322 | +0.35 | +3.64 | +10.46 |
| Br3 | -70.252 | +0.28 | +3.47 | +10.72 |
| Br4 | -70.133 | +0.16 | +3.26 | +9.90 |
| Br5 | -70.517 | +0.55 | +4.23 | +10.69 |
| Br6 | -69.062 | -0.91 | +5.84 | +5.73 |
| Br7 | -68.962 | -1.01 | +6.87 | +7.95 |
| Br8 | -70.303 | +0.33 | +3.40 | +10.01 |
| Br9 | -69.160 | -0.81 | +6.06 | +6.11 |
| Br10 | -70.431 | +0.46 | +3.78 | +10.35 |
| Br11 | -70.450 | +0.48 | +4.03 | +10.34 |
| Br12 | -70.272 | +0.30 | +3.76 | +11.20 |
| Br13 | -70.458 | +0.49 | +4.21 | +10.77 |
| Br14 | -70.135 | +0.17 | +4.21 | +12.16 |
| Br15 | -70.134 | +0.16 | +3.19 | +9.77 |
| Br16 | -70.258 | +0.29 | +4.27 | +12.41 |
| Br17 | -68.909 | -1.06 | +6.70 | +7.63 |
| Br18 | -68.940 | -1.03 | +6.68 | +7.51 |
| Br19 | -68.953 | -1.02 | +5.86 | +5.72 |
| Br20 | -69.170 | -0.80 | +6.03 | +6.02 |
| Br21 | -70.274 | +0.30 | +3.77 | +11.13 |
| Br22 | -70.257 | +0.29 | +4.04 | +11.81 |
| Br23 | -70.267 | +0.30 | +4.02 | +11.82 |
| Br24 | -70.258 | +0.29 | +3.69 | +10.96 |
| Br25 | -70.277 | +0.31 | +3.67 | +10.73 |
| Br26 | -70.265 | +0.30 | +4.01 | +11.77 |
| Br27 | -70.303 | +0.33 | +3.73 | +10.93 |
| Br28 | -70.263 | +0.29 | +4.03 | +11.80 |
| Br29 | -70.319 | +0.35 | +3.81 | +11.32 |
| Br30 | -68.982 | -0.99 | +6.75 | +7.64 |
| Br31 | -70.304 | +0.33 | +4.08 | +12.38 |
| Br32 | -70.241 | +0.27 | +4.03 | +12.09 |

The Madelung potentials are Ewald sums over point charges at the other nuclei. A higher one binds electrons more tightly, but it leaves out the atom's own charge and the shapes of its neighbours, so it need not follow small shifts. Their energy, E = ½ Σ qV, is -2.79 eV per atom with the Bader charges and -13.13 with the nominal ones.

## Thermal expansion and heat capacity of polymorph S4

The phonons here are calculated in the learned interatomic potential that was used for the structure search.

A harmonic crystal doesn't expand. A real one does because its frequencies change with strain, so that straining it can lower the phonons' free energy at the cost of some elastic energy. Two routes are taken. The first expands to first order about the static structure, which gives every direction. The second finds the least of the free energy over several volumes, which also gives the bulk modulus against temperature, but it keeps the static shape of the cell at each volume. Neither includes the change of frequency that the phonons' own amplitudes bring.

### Polymorph S4

The structure (P1, 42 atoms) was taken from DFT and relaxed again in the learned potential, since phonons need a structure at rest in the forces that are used. Its volume went from 37.038 to 36.757 Å³ per atom, a change of −0.8%, and the furthest that an atom moved within the cell was 0.123 Å. The conventional cell is then a = 8.426, b = 9.848 and c = 18.952 Å, with α = 82.1°, β = 82.4° and γ = 89.7°.

The force constants come from moving each of the 42 atoms of the primitive cell by ±0.02 Å along three axes, in a supercell of 1176 atoms whose shortest repeat is 36.4 Å. On a mesh of 10×8×4 wave vectors, which avoids Γ, the frequencies reach 10.48 THz and average 3.52 THz. The lowest is 0.06 THz, so none is imaginary.

The mesh's modes are spread as follows, per atom of the crystal. Each mode is divided among the elements by their shares of its kinetic energy.

| Frequency (THz) | All | Ge | Br | Ba |
| --- | --- | --- | --- | --- |
| 0.00 to 0.35 | 0.0305 | 0.0033 | 0.0219 | 0.0053 |
| 0.35 to 0.70 | 0.2031 | 0.0204 | 0.1561 | 0.0266 |
| 0.70 to 1.05 | 0.3629 | 0.0295 | 0.3062 | 0.0272 |
| 1.05 to 1.40 | 0.3243 | 0.0221 | 0.2727 | 0.0295 |
| 1.40 to 1.75 | 0.1469 | 0.0077 | 0.1150 | 0.0241 |
| 1.75 to 2.10 | 0.0600 | 0.0004 | 0.0385 | 0.0211 |
| 2.10 to 2.45 | 0.1126 | 0.0004 | 0.1069 | 0.0053 |
| 2.45 to 2.80 | 0.2890 | 0.0015 | 0.2834 | 0.0041 |
| 2.80 to 3.14 | 0.1488 | 0.0016 | 0.1337 | 0.0135 |
| 3.14 to 3.49 | 0.4722 | 0.0672 | 0.3758 | 0.0291 |
| 3.49 to 3.84 | 0.1804 | 0.0114 | 0.1226 | 0.0463 |
| 3.84 to 4.19 | 0.0604 | 0.0004 | 0.0268 | 0.0332 |
| 4.19 to 4.54 | 0.0375 | 0.0001 | 0.0172 | 0.0202 |
| 6.99 to 7.34 | 0.1429 | 0.0002 | 0.1427 | 0.0000 |
| 9.43 to 9.78 | 0.0729 | 0.0440 | 0.0289 | 0.0000 |
| 9.78 to 10.13 | 0.2092 | 0.1277 | 0.0815 | 0.0000 |
| 10.13 to 10.48 | 0.1464 | 0.0908 | 0.0556 | 0.0000 |

#### Heat capacity and entropy

With x = hν/kT, a mode adds k·x²eˣ/(eˣ − 1)² to the heat capacity, k[x/(eˣ − 1) − ln(1 − e⁻ˣ)] to the entropy, and hν/2 + kT ln(1 − e⁻ˣ) to the free energy. These are averaged over the mesh, and given per atom. The mean square frequency is 21.58 THz², which corresponds to a Debye temperature of (h/k)·√(5⟨ν²⟩/3) = 288 K.

| T (K) | Free energy (meV) | Energy (meV) | Entropy (k) | Cv (k) | Cv (J/(g K)) |
| --- | --- | --- | --- | --- | --- |
| 0 | 21.83 | 21.83 | 0.0000 | 0.0000 | 0.0000 |
| 30 | 20.98 | 23.18 | 0.8495 | 1.1294 | 0.1113 |
| 40 | 20.09 | 24.29 | 1.2191 | 1.4433 | 0.1423 |
| 50 | 18.89 | 25.65 | 1.5685 | 1.6860 | 0.1662 |
| 75 | 14.66 | 29.74 | 2.3343 | 2.0799 | 0.2051 |
| 100 | 8.93 | 34.50 | 2.9679 | 2.3198 | 0.2287 |
| 125 | 1.94 | 39.69 | 3.5042 | 2.4833 | 0.2448 |
| 150 | −6.12 | 45.17 | 3.9677 | 2.5990 | 0.2562 |
| 200 | −24.94 | 56.71 | 4.7374 | 2.7437 | 0.2705 |
| 250 | −46.73 | 68.72 | 5.3591 | 2.8248 | 0.2785 |
| 300 | −70.97 | 81.01 | 5.8788 | 2.8735 | 0.2833 |
| 350 | −97.29 | 93.46 | 6.3243 | 2.9048 | 0.2864 |
| 400 | −125.39 | 106.02 | 6.7136 | 2.9259 | 0.2885 |
| 450 | −155.08 | 118.66 | 7.0592 | 2.9407 | 0.2899 |
| 500 | −186.17 | 131.36 | 7.3696 | 2.9515 | 0.2910 |
| 600 | −252.07 | 156.86 | 7.9091 | 2.9658 | 0.2924 |
| 700 | −322.25 | 182.46 | 8.3670 | 2.9746 | 0.2933 |
| 800 | −396.10 | 208.12 | 8.7646 | 2.9804 | 0.2938 |
| 900 | −473.17 | 233.82 | 9.1159 | 2.9844 | 0.2942 |
| 1000 | −553.11 | 259.55 | 9.4305 | 2.9872 | 0.2945 |

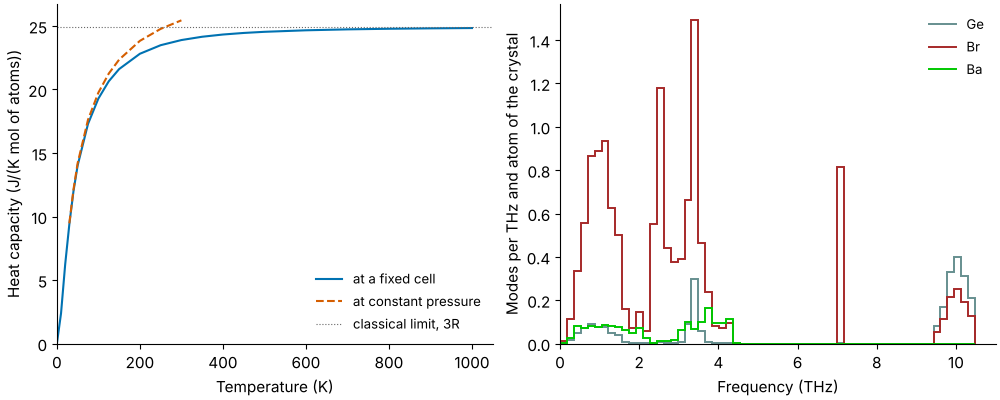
The lattice's heat capacity in S4 (left), and the density of the phonons from which it comes, divided among the elements by their shares of each mode's kinetic energy (right). The curve at constant pressure ends before the strain from warming passes 1.7% in the mean or 3% in one direction.

#### Stiffness

The cell was strained by ±0.6% in each of the six Voigt directions, with shears as engineering strains, and its atoms were relaxed each time. x, y and z are the Cartesian axes in which the conventional cell's unit vectors are a = (1.000, 0.000, 0.000), b = (0.006, 1.000, 0.000), c = (0.133, 0.137, 0.982). Stresses are in GPa, and positive in tension.

| Strain | xx | yy | zz | yz | xz | xy | Energy (meV/atom) | Largest shift (Å) |
| --- | --- | --- | --- | --- | --- | --- | --- | --- |
| +xx | 0.082 | 0.030 | 0.036 | −0.002 | −0.003 | 0.001 | 0.059 | 0.024 |
| −xx | −0.083 | −0.031 | −0.038 | 0.001 | 0.003 | −0.001 | 0.059 | 0.027 |
| +yy | 0.030 | 0.097 | 0.033 | 0.001 | 0.000 | 0.003 | 0.067 | 0.044 |
| −yy | −0.032 | −0.102 | −0.035 | −0.002 | 0.000 | −0.003 | 0.070 | 0.043 |
| +zz | 0.035 | 0.033 | 0.066 | −0.003 | 0.003 | 0.002 | 0.046 | 0.028 |
| −zz | −0.038 | −0.035 | −0.072 | 0.003 | −0.003 | −0.002 | 0.049 | 0.026 |
| +yz | −0.002 | 0.001 | −0.003 | 0.014 | −0.001 | 0.000 | 0.010 | 0.022 |
| −yz | 0.002 | −0.002 | 0.003 | −0.014 | 0.001 | 0.000 | 0.010 | 0.021 |
| +xz | −0.004 | −0.001 | 0.002 | −0.001 | 0.028 | −0.001 | 0.021 | 0.021 |
| −xz | 0.002 | 0.001 | −0.004 | 0.000 | −0.028 | 0.001 | 0.021 | 0.020 |
| +xy | 0.001 | 0.003 | 0.002 | 0.000 | −0.001 | 0.031 | 0.023 | 0.014 |
| −xy | −0.001 | −0.003 | −0.002 | 0.000 | 0.001 | −0.031 | 0.023 | 0.014 |

Each column of the stiffness is the difference between two such stresses over 0.012. So C₁₁ = (0.082 − (−0.083))/0.012 = 13.7 GPa. Making the matrix symmetric and giving it the relaxed structure's symmetry changes no entry by more than 0.1 GPa.

| C (GPa) | xx | yy | zz | yz | xz | xy |
| --- | --- | --- | --- | --- | --- | --- |
| xx | 13.7 | 5.1 | 6.2 | −0.3 | −0.5 | 0.2 |
| yy | 5.1 | 16.6 | 5.6 | 0.2 | −0.1 | 0.5 |
| zz | 6.2 | 5.6 | 11.6 | −0.5 | 0.5 | 0.3 |
| yz | −0.3 | 0.2 | −0.5 | 2.4 | −0.1 | 0.0 |
| xz | −0.5 | −0.1 | 0.5 | −0.1 | 4.7 | −0.2 |
| xy | 0.2 | 0.5 | 0.3 | 0.0 | −0.2 | 5.1 |

Its least eigenvalue is 2.3 GPa, so it resists every strain. Its inverse is the compliance S, and one over the sum of S's upper left nine entries is the static bulk modulus under even pressure, 8.3 GPa.

#### Grüneisen parameters

The force constants were calculated again in each of the twelve strained cells. A mode with eigenvector e and angular frequency ω then has γᵢ = −⟨e|∂D/∂εᵢ|e⟩/(2ω²) = −∂ln ω/∂εᵢ, where D is the dynamical matrix, and its volume parameter is the mean of γ along x, y and z. The optical modes at Γ are these. Modes within 0.005 THz share their mean. No separate long-range electric term is added to the phonons, so the splitting of longitudinal from transverse optical modes is missing at Γ and rough near it.

| Mode | THz | Mostly | γ xx | γ yy | γ zz | γ volume |
| --- | --- | --- | --- | --- | --- | --- |
| 4 | 0.28 | Br 68% | 1.81 | 5.09 | 2.30 | 3.07 |
| 5 | 0.43 | Br 64% | 5.25 | 4.19 | 5.14 | 4.86 |
| 6 | 0.50 | Br 64% | 4.78 | 3.46 | 3.19 | 3.81 |
| 7 | 0.60 | Br 78% | 3.97 | 1.93 | 2.40 | 2.76 |
| 8 | 0.61 | Br 81% | 2.05 | 1.36 | 2.43 | 1.95 |
| 9 | 0.62 | Br 79% | 3.78 | 2.38 | 2.55 | 2.90 |
| 10 | 0.68 | Br 84% | 3.37 | 1.75 | 1.61 | 2.24 |
| 11 | 0.71 | Br 85% | 4.57 | 1.68 | 3.64 | 3.30 |
| 12 | 0.72 | Br 88% | 3.71 | 4.49 | 2.07 | 3.42 |
| 13 | 0.73 | Br 95% | 2.86 | 7.55 | 1.26 | 3.89 |
| 14 | 0.76 | Br 83% | 2.56 | 3.33 | 2.66 | 2.85 |
| 15 | 0.79 | Br 83% | 3.07 | 2.21 | 3.52 | 2.93 |
| 16 | 0.81 | Br 82% | 3.42 | 2.18 | 2.51 | 2.70 |
| 17 | 0.82 | Br 87% | 4.89 | 1.04 | 1.80 | 2.58 |
| 18 | 0.86 | Br 86% | 4.23 | 2.31 | 3.09 | 3.21 |
| 19 | 0.86 | Br 73% | 3.40 | 2.73 | 1.85 | 2.66 |
| 20 | 0.92 | Br 92% | 4.55 | 1.88 | 1.69 | 2.71 |
| 21 | 0.94 | Br 82% | 2.62 | 3.97 | 2.88 | 3.16 |
| 22 | 0.97 | Br 88% | 2.96 | 3.34 | 3.32 | 3.21 |
| 23 | 0.99 | Br 85% | 3.14 | 2.03 | 2.88 | 2.68 |
| 24 | 1.01 | Br 87% | 3.49 | 3.75 | 3.94 | 3.73 |
| 25 | 1.03 | Br 84% | 3.06 | 2.45 | 2.97 | 2.83 |
| 26 | 1.07 | Br 84% | 2.92 | 3.17 | 3.62 | 3.24 |
| 27 | 1.08 | Br 83% | 2.43 | 3.17 | 3.07 | 2.89 |
| 28 | 1.09 | Br 87% | 1.77 | 2.76 | 3.24 | 2.59 |
| 29 | 1.13 | Br 85% | 2.86 | 3.59 | 2.83 | 3.10 |
| 30 | 1.14 | Br 88% | 3.19 | 2.40 | 2.80 | 2.80 |
| 31 | 1.16 | Br 87% | 3.08 | 2.19 | 2.12 | 2.46 |
| 32 | 1.18 | Br 86% | 2.19 | 2.40 | 2.30 | 2.30 |
| 33 | 1.19 | Br 79% | 1.86 | 3.59 | 3.95 | 3.13 |
| 34 | 1.20 | Br 87% | 1.94 | 2.99 | 3.14 | 2.69 |
| 35 | 1.24 | Br 86% | 2.42 | 1.98 | 2.30 | 2.23 |
| 36 | 1.30 | Br 94% | 3.48 | 2.84 | 3.27 | 3.20 |
| 37 | 1.36 | Br 86% | 1.88 | 3.58 | 3.83 | 3.10 |
| 38 | 1.37 | Br 86% | 2.15 | 3.27 | 2.89 | 2.77 |
| 39 | 1.41 | Br 71% | 1.44 | 3.05 | 2.93 | 2.47 |
| 40 | 1.43 | Br 93% | 2.37 | 3.19 | 5.36 | 3.64 |
| 41 | 1.47 | Br 84% | 2.01 | 3.91 | 3.96 | 3.29 |
| 42 | 1.54 | Br 88% | 2.08 | 4.86 | 3.18 | 3.37 |
| 43 | 1.63 | Br 87% | 2.13 | 3.78 | 3.97 | 3.29 |
| 44 | 1.72 | Br 54% | 0.45 | 0.53 | 1.01 | 0.66 |
| 45 | 1.79 | Br 50% | 0.50 | 0.31 | 0.66 | 0.49 |
| 46 | 1.96 | Br 67% | 0.66 | 0.00 | 0.99 | 0.55 |
| 47 | 2.02 | Br 68% | 0.84 | 0.12 | 0.72 | 0.56 |
| 48 | 2.12 | Br 69% | 0.55 | 0.49 | 0.63 | 0.56 |
| 49 | 2.31 | Br 99% | 0.07 | −0.08 | 0.37 | 0.12 |
| 50 | 2.35 | Br 99% | 0.26 | 0.03 | 0.50 | 0.26 |
| 51 | 2.42 | Br 98% | 0.49 | 0.60 | 0.58 | 0.56 |
| 52 | 2.44 | Br 98% | 0.49 | 0.75 | 0.47 | 0.57 |
| 53 | 2.45 | Br 99% | 0.56 | 1.03 | 0.56 | 0.72 |
| 54 | 2.48 | Br 99% | 0.68 | 0.70 | 0.62 | 0.67 |
| 55 | 2.48 | Br 99% | 0.68 | 0.70 | 0.62 | 0.67 |
| 56 | 2.49 | Br 99% | 0.68 | 0.70 | 0.62 | 0.67 |
| 57 | 2.53 | Br 99% | 0.73 | 0.84 | 0.87 | 0.81 |
| 58 | 2.54 | Br 99% | 0.90 | 0.93 | 0.62 | 0.81 |
| 59 | 2.56 | Br 98% | 1.29 | 0.82 | 0.78 | 0.96 |
| 60 | 2.57 | Br 99% | 0.76 | 0.98 | 0.96 | 0.90 |
| 61 | 2.59 | Br 98% | 0.68 | 1.12 | 0.83 | 0.88 |
| 62 | 2.63 | Br 99% | 0.68 | 1.14 | 0.72 | 0.84 |
| 63 | 2.65 | Br 96% | 0.61 | 1.18 | 0.90 | 0.90 |
| 64 | 2.68 | Br 97% | 0.66 | 0.97 | 1.25 | 0.96 |
| 65 | 2.83 | Br 97% | 1.01 | 0.16 | 0.78 | 0.65 |
| 66 | 2.85 | Br 94% | 0.97 | 0.21 | 0.66 | 0.61 |
| 67 | 2.91 | Br 95% | 0.65 | 0.27 | 0.50 | 0.47 |
| 68 | 3.02 | Br 92% | 1.06 | 0.81 | 0.53 | 0.80 |
| 69 | 3.05 | Br 93% | 0.66 | −0.13 | 0.77 | 0.43 |
| 70 | 3.12 | Br 69% | 1.05 | 1.32 | 0.33 | 0.90 |
| 71 | 3.19 | Br 78% | 0.85 | 1.13 | 0.52 | 0.83 |
| 72 | 3.19 | Br 76% | 0.85 | 1.13 | 0.52 | 0.83 |
| 73 | 3.25 | Br 86% | 0.50 | 0.53 | 0.24 | 0.42 |
| 74 | 3.29 | Br 85% | 0.23 | 0.33 | 0.19 | 0.25 |
| 75 | 3.29 | Br 81% | 0.23 | 0.33 | 0.19 | 0.25 |
| 76 | 3.30 | Br 80% | 0.05 | 0.14 | 0.04 | 0.08 |
| 77 | 3.32 | Br 81% | 0.12 | 0.21 | 0.06 | 0.13 |
| 78 | 3.34 | Br 80% | 0.25 | 0.19 | 0.16 | 0.20 |
| 79 | 3.34 | Br 81% | 0.25 | 0.19 | 0.16 | 0.20 |
| 80 | 3.34 | Br 82% | 0.25 | 0.19 | 0.16 | 0.20 |
| 81 | 3.35 | Br 81% | 0.22 | 0.10 | 0.18 | 0.17 |
| 82 | 3.37 | Br 79% | 0.31 | 0.17 | 0.22 | 0.23 |
| 83 | 3.38 | Br 78% | 0.20 | 0.39 | 0.24 | 0.28 |
| 84 | 3.39 | Br 76% | 0.21 | 0.46 | 0.27 | 0.31 |
| 85 | 3.41 | Br 79% | 0.20 | 0.36 | 0.13 | 0.23 |
| 86 | 3.42 | Br 78% | 0.28 | 0.44 | 0.32 | 0.35 |
| 87 | 3.44 | Br 80% | 0.23 | 0.40 | 0.34 | 0.32 |
| 88 | 3.44 | Br 79% | 0.23 | 0.40 | 0.34 | 0.32 |
| 89 | 3.45 | Br 82% | 0.37 | 0.47 | 0.45 | 0.43 |
| 90 | 3.49 | Br 65% | 0.49 | 0.95 | 0.42 | 0.62 |
| 91 | 3.50 | Br 91% | 0.54 | 0.45 | 0.61 | 0.54 |
| 92 | 3.52 | Br 71% | 0.60 | 0.81 | 0.57 | 0.66 |
| 93 | 3.55 | Br 83% | 0.40 | 0.50 | 0.59 | 0.50 |
| 94 | 3.58 | Br 63% | 0.85 | 0.65 | 0.66 | 0.72 |
| 95 | 3.62 | Br 79% | 0.57 | 0.58 | 0.77 | 0.64 |
| 96 | 3.66 | Br 58% | 1.55 | 0.58 | 0.69 | 0.94 |
| 97 | 3.76 | Br 54% | 1.34 | 0.53 | 0.69 | 0.85 |
| 98 | 3.77 | Br 54% | 1.34 | 0.44 | 0.66 | 0.81 |
| 99 | 3.89 | Br 50% | 0.83 | 0.81 | 0.37 | 0.67 |
| 100 | 3.97 | Br 54% | 0.88 | 1.14 | 0.57 | 0.86 |
| 101 | 3.99 | Ba 61% | 0.95 | 0.83 | 0.34 | 0.71 |
| 102 | 4.11 | Ba 59% | 0.61 | 0.81 | 0.55 | 0.66 |
| 103 | 7.03 | Br 100% | 0.08 | 0.14 | 0.05 | 0.09 |
| 104 | 7.04 | Br 100% | 0.14 | 0.21 | 0.10 | 0.15 |
| 105 | 7.05 | Br 100% | 0.06 | 0.09 | 0.06 | 0.07 |
| 106 | 7.06 | Br 100% | 0.09 | 0.15 | 0.09 | 0.11 |
| 107 | 7.07 | Br 100% | 0.09 | 0.14 | 0.07 | 0.10 |
| 108 | 7.08 | Br 100% | 0.16 | 0.18 | 0.14 | 0.16 |
| 109 | 9.59 | Ge 60% | 0.06 | 0.12 | 0.06 | 0.08 |
| 110 | 9.66 | Ge 61% | 0.01 | 0.00 | 0.05 | 0.02 |
| 111 | 9.72 | Ge 60% | 0.08 | 0.00 | −0.03 | 0.02 |
| 112 | 9.78 | Ge 60% | −0.01 | −0.02 | 0.02 | −0.01 |
| 113 | 9.84 | Ge 61% | −0.04 | −0.04 | −0.06 | −0.04 |
| 114 | 9.94 | Ge 61% | 0.00 | 0.08 | 0.01 | 0.03 |
| 115 | 9.96 | Ge 61% | 0.03 | 0.07 | 0.01 | 0.04 |
| 116 | 10.00 | Ge 61% | 0.04 | 0.07 | 0.01 | 0.04 |
| 117 | 10.02 | Ge 61% | 0.02 | 0.06 | 0.06 | 0.05 |
| 118 | 10.04 | Ge 62% | 0.00 | 0.15 | −0.02 | 0.04 |
| 119 | 10.05 | Ge 62% | 0.06 | 0.14 | 0.07 | 0.09 |
| 120 | 10.10 | Ge 61% | 0.11 | 0.15 | 0.09 | 0.12 |
| 121 | 10.12 | Ge 61% | 0.11 | 0.14 | 0.04 | 0.10 |
| 122 | 10.16 | Ge 62% | 0.09 | 0.13 | 0.01 | 0.08 |
| 123 | 10.21 | Ge 62% | 0.11 | 0.24 | 0.07 | 0.14 |
| 124 | 10.26 | Ge 62% | 0.11 | 0.12 | 0.11 | 0.12 |
| 125 | 10.31 | Ge 62% | 0.10 | 0.13 | 0.08 | 0.11 |
| 126 | 10.36 | Ge 62% | 0.15 | 0.15 | 0.12 | 0.14 |

Over the whole mesh, with the branches numbered by frequency at each wave vector:

| Branch | Range (THz) | Mean γ | Its standard deviation | Heat capacity at 300 K (k) | Mostly |
| --- | --- | --- | --- | --- | --- |
| 1 | 0.06 to 0.39 | 2.81 | 1.04 | 0.987 | Br 71% |
| 2 | 0.10 to 0.45 | 2.89 | 0.66 | 0.993 | Br 74% |
| 3 | 0.19 to 0.49 | 2.76 | 0.48 | 1.000 | Br 73% |
| 4 | 0.30 to 0.55 | 2.80 | 0.53 | 1.000 | Br 72% |
| 5 | 0.38 to 0.61 | 2.78 | 0.55 | 0.999 | Br 75% |
| 6 | 0.45 to 0.64 | 2.91 | 0.49 | 0.999 | Br 76% |
| 7 | 0.52 to 0.66 | 2.82 | 0.37 | 0.999 | Br 77% |
| 8 | 0.58 to 0.69 | 2.66 | 0.32 | 0.999 | Br 80% |
| 9 | 0.63 to 0.71 | 2.63 | 0.31 | 0.999 | Br 82% |
| 10 | 0.65 to 0.72 | 2.63 | 0.31 | 0.999 | Br 84% |
| 11 | 0.68 to 0.74 | 2.68 | 0.35 | 0.999 | Br 84% |
| 12 | 0.70 to 0.77 | 2.71 | 0.33 | 0.999 | Br 84% |
| 13 | 0.72 to 0.79 | 2.73 | 0.27 | 0.999 | Br 84% |
| 14 | 0.74 to 0.81 | 2.68 | 0.23 | 0.999 | Br 83% |
| 15 | 0.76 to 0.85 | 2.66 | 0.26 | 0.999 | Br 82% |
| 16 | 0.78 to 0.87 | 2.82 | 0.30 | 0.999 | Br 83% |
| 17 | 0.81 to 0.89 | 2.78 | 0.26 | 0.998 | Br 83% |
| 18 | 0.84 to 0.90 | 2.81 | 0.26 | 0.998 | Br 83% |
| 19 | 0.87 to 0.93 | 2.78 | 0.21 | 0.998 | Br 83% |
| 20 | 0.89 to 0.96 | 2.92 | 0.22 | 0.998 | Br 85% |
| 21 | 0.91 to 0.97 | 2.96 | 0.24 | 0.998 | Br 86% |
| 22 | 0.94 to 0.99 | 3.04 | 0.26 | 0.998 | Br 85% |
| 23 | 0.97 to 1.01 | 2.94 | 0.24 | 0.998 | Br 86% |
| 24 | 0.99 to 1.03 | 2.90 | 0.24 | 0.998 | Br 87% |
| 25 | 1.01 to 1.06 | 2.83 | 0.24 | 0.998 | Br 86% |
| 26 | 1.03 to 1.08 | 2.73 | 0.25 | 0.998 | Br 85% |
| 27 | 1.05 to 1.10 | 2.75 | 0.29 | 0.998 | Br 85% |
| 28 | 1.07 to 1.12 | 2.68 | 0.30 | 0.997 | Br 85% |
| 29 | 1.10 to 1.14 | 2.75 | 0.28 | 0.997 | Br 86% |
| 30 | 1.12 to 1.17 | 2.75 | 0.32 | 0.997 | Br 85% |
| 31 | 1.13 to 1.19 | 2.74 | 0.31 | 0.997 | Br 85% |
| 32 | 1.15 to 1.23 | 2.74 | 0.29 | 0.997 | Br 84% |
| 33 | 1.19 to 1.24 | 2.85 | 0.25 | 0.997 | Br 85% |
| 34 | 1.21 to 1.27 | 2.80 | 0.30 | 0.997 | Br 84% |
| 35 | 1.24 to 1.30 | 2.81 | 0.24 | 0.997 | Br 85% |
| 36 | 1.26 to 1.33 | 2.55 | 0.40 | 0.996 | Br 82% |
| 37 | 1.29 to 1.36 | 2.69 | 0.44 | 0.996 | Br 83% |
| 38 | 1.33 to 1.39 | 2.65 | 0.64 | 0.996 | Br 80% |
| 39 | 1.37 to 1.42 | 2.94 | 0.44 | 0.996 | Br 84% |
| 40 | 1.39 to 1.44 | 3.03 | 0.42 | 0.996 | Br 85% |
| 41 | 1.41 to 1.46 | 2.98 | 0.57 | 0.996 | Br 84% |
| 42 | 1.42 to 1.54 | 2.59 | 0.63 | 0.995 | Br 80% |
| 43 | 1.46 to 1.62 | 2.44 | 0.85 | 0.995 | Br 78% |
| 44 | 1.53 to 1.68 | 2.17 | 0.98 | 0.995 | Br 74% |
| 45 | 1.60 to 1.84 | 1.29 | 1.01 | 0.994 | Br 64% |
| 46 | 1.72 to 2.01 | 0.67 | 0.25 | 0.993 | Br 62% |
| 47 | 1.87 to 2.12 | 0.67 | 0.12 | 0.991 | Br 67% |
| 48 | 1.93 to 2.16 | 0.64 | 0.08 | 0.991 | Br 68% |
| 49 | 2.32 to 2.38 | 0.24 | 0.05 | 0.988 | Br 99% |
| 50 | 2.35 to 2.40 | 0.39 | 0.04 | 0.988 | Br 99% |
| 51 | 2.40 to 2.43 | 0.47 | 0.04 | 0.988 | Br 99% |
| 52 | 2.42 to 2.44 | 0.57 | 0.04 | 0.987 | Br 99% |
| 53 | 2.44 to 2.47 | 0.64 | 0.09 | 0.987 | Br 99% |
| 54 | 2.45 to 2.48 | 0.62 | 0.05 | 0.987 | Br 99% |
| 55 | 2.47 to 2.49 | 0.67 | 0.03 | 0.987 | Br 99% |
| 56 | 2.49 to 2.51 | 0.75 | 0.06 | 0.987 | Br 99% |
| 57 | 2.51 to 2.53 | 0.81 | 0.04 | 0.987 | Br 99% |
| 58 | 2.52 to 2.55 | 0.84 | 0.04 | 0.986 | Br 99% |
| 59 | 2.54 to 2.60 | 0.84 | 0.04 | 0.986 | Br 99% |
| 60 | 2.55 to 2.61 | 0.85 | 0.06 | 0.986 | Br 98% |
| 61 | 2.59 to 2.65 | 0.80 | 0.07 | 0.986 | Br 98% |
| 62 | 2.61 to 2.67 | 0.79 | 0.08 | 0.985 | Br 97% |
| 63 | 2.65 to 2.70 | 0.80 | 0.09 | 0.985 | Br 96% |
| 64 | 2.68 to 2.75 | 0.79 | 0.11 | 0.984 | Br 95% |
| 65 | 2.78 to 2.85 | 0.69 | 0.07 | 0.983 | Br 97% |
| 66 | 2.81 to 2.89 | 0.65 | 0.06 | 0.983 | Br 95% |
| 67 | 2.86 to 2.95 | 0.66 | 0.09 | 0.982 | Br 93% |
| 68 | 2.95 to 3.04 | 0.62 | 0.12 | 0.981 | Br 93% |
| 69 | 3.02 to 3.07 | 0.59 | 0.09 | 0.980 | Br 90% |
| 70 | 3.07 to 3.13 | 0.74 | 0.08 | 0.980 | Br 79% |
| 71 | 3.12 to 3.18 | 0.78 | 0.08 | 0.979 | Br 76% |
| 72 | 3.15 to 3.21 | 0.74 | 0.06 | 0.979 | Br 74% |
| 73 | 3.20 to 3.27 | 0.64 | 0.13 | 0.978 | Br 77% |
| 74 | 3.22 to 3.30 | 0.44 | 0.22 | 0.978 | Br 76% |
| 75 | 3.26 to 3.31 | 0.20 | 0.11 | 0.977 | Br 80% |
| 76 | 3.29 to 3.32 | 0.17 | 0.05 | 0.977 | Br 81% |
| 77 | 3.30 to 3.33 | 0.19 | 0.04 | 0.977 | Br 81% |
| 78 | 3.32 to 3.34 | 0.18 | 0.03 | 0.977 | Br 81% |
| 79 | 3.32 to 3.34 | 0.20 | 0.03 | 0.977 | Br 81% |
| 80 | 3.33 to 3.36 | 0.22 | 0.04 | 0.977 | Br 81% |
| 81 | 3.34 to 3.37 | 0.25 | 0.04 | 0.976 | Br 81% |
| 82 | 3.35 to 3.38 | 0.26 | 0.04 | 0.976 | Br 81% |
| 83 | 3.37 to 3.39 | 0.28 | 0.03 | 0.976 | Br 80% |
| 84 | 3.38 to 3.41 | 0.27 | 0.04 | 0.976 | Br 80% |
| 85 | 3.38 to 3.42 | 0.27 | 0.04 | 0.976 | Br 80% |
| 86 | 3.40 to 3.43 | 0.30 | 0.04 | 0.976 | Br 80% |
| 87 | 3.41 to 3.45 | 0.33 | 0.04 | 0.975 | Br 80% |
| 88 | 3.43 to 3.46 | 0.36 | 0.04 | 0.975 | Br 80% |
| 89 | 3.44 to 3.47 | 0.38 | 0.04 | 0.975 | Br 80% |
| 90 | 3.45 to 3.50 | 0.50 | 0.08 | 0.975 | Br 81% |
| 91 | 3.48 to 3.54 | 0.60 | 0.06 | 0.974 | Br 77% |
| 92 | 3.51 to 3.55 | 0.56 | 0.06 | 0.974 | Br 77% |
| 93 | 3.55 to 3.58 | 0.54 | 0.06 | 0.973 | Br 78% |
| 94 | 3.58 to 3.62 | 0.60 | 0.05 | 0.973 | Br 77% |
| 95 | 3.61 to 3.68 | 0.80 | 0.08 | 0.972 | Br 64% |
| 96 | 3.67 to 3.74 | 0.85 | 0.04 | 0.971 | Br 59% |
| 97 | 3.70 to 3.80 | 0.89 | 0.04 | 0.971 | Br 58% |
| 98 | 3.72 to 3.89 | 0.83 | 0.07 | 0.970 | Br 57% |
| 99 | 3.86 to 4.13 | 0.78 | 0.09 | 0.967 | Ba 53% |
| 100 | 3.92 to 4.19 | 0.65 | 0.07 | 0.966 | Ba 57% |
| 101 | 4.01 to 4.30 | 0.61 | 0.06 | 0.963 | Ba 54% |
| 102 | 4.12 to 4.39 | 0.55 | 0.06 | 0.962 | Ba 54% |
| 103 | 7.02 to 7.03 | 0.09 | 0.00 | 0.901 | Br 100% |
| 104 | 7.03 to 7.04 | 0.13 | 0.01 | 0.901 | Br 100% |
| 105 | 7.05 to 7.05 | 0.09 | 0.01 | 0.900 | Br 100% |
| 106 | 7.06 to 7.06 | 0.10 | 0.00 | 0.900 | Br 100% |
| 107 | 7.06 to 7.07 | 0.10 | 0.00 | 0.900 | Br 100% |
| 108 | 7.08 to 7.09 | 0.16 | 0.00 | 0.900 | Br 100% |
| 109 | 9.55 to 9.60 | 0.06 | 0.01 | 0.825 | Ge 60% |
| 110 | 9.62 to 9.69 | 0.03 | 0.00 | 0.823 | Ge 60% |
| 111 | 9.69 to 9.73 | 0.01 | 0.00 | 0.821 | Ge 60% |
| 112 | 9.78 to 9.82 | −0.02 | 0.01 | 0.818 | Ge 61% |
| 113 | 9.81 to 9.90 | −0.01 | 0.02 | 0.817 | Ge 61% |
| 114 | 9.83 to 9.94 | 0.03 | 0.02 | 0.815 | Ge 61% |
| 115 | 9.89 to 9.98 | 0.04 | 0.01 | 0.814 | Ge 61% |
| 116 | 9.92 to 10.00 | 0.05 | 0.01 | 0.813 | Ge 61% |
| 117 | 9.97 to 10.04 | 0.04 | 0.01 | 0.811 | Ge 61% |
| 118 | 10.02 to 10.07 | 0.07 | 0.01 | 0.810 | Ge 61% |
| 119 | 10.05 to 10.09 | 0.09 | 0.02 | 0.809 | Ge 61% |
| 120 | 10.09 to 10.15 | 0.10 | 0.03 | 0.807 | Ge 61% |
| 121 | 10.12 to 10.19 | 0.08 | 0.02 | 0.806 | Ge 62% |
| 122 | 10.16 to 10.24 | 0.10 | 0.02 | 0.804 | Ge 62% |
| 123 | 10.21 to 10.32 | 0.10 | 0.02 | 0.802 | Ge 62% |
| 124 | 10.26 to 10.35 | 0.12 | 0.01 | 0.801 | Ge 62% |
| 125 | 10.30 to 10.42 | 0.13 | 0.01 | 0.799 | Ge 62% |
| 126 | 10.35 to 10.48 | 0.14 | 0.01 | 0.797 | Ge 62% |

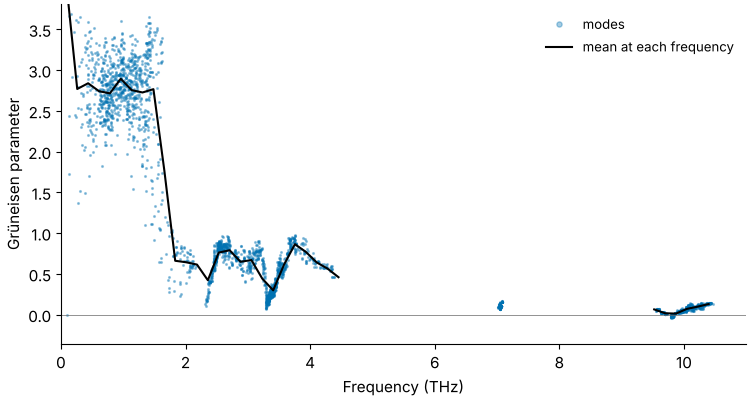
The volume Grüneisen parameters of 2,500 modes of S4 picked at random from the mesh, of which 3 lie outside the plot. A positive one softens as the crystal swells. Modes with a negative one hold 1.1% of the heat capacity at 300 K.

#### Expansion to first order

Warming at a fixed cell builds up a thermal pressure, positive in compression, whose slope with temperature is Σ c·γᵢ/V over the modes, where c is a mode's heat capacity. Letting the cell yield turns that into α = S·Σ c·γ/V. At 300 K, Cv = 2.8735 k per atom and V = 36.757 Å³ per atom, so Cv/V = 1.0794 MPa/K.

| Direction | γ, weighted by heat capacity | Thermal pressure's slope (MPa/K) | α (10⁻⁶/K) |
| --- | --- | --- | --- |
| xx | 1.334 | 1.440 | 60.46 |
| yy | 1.275 | 1.376 | 42.46 |
| zz | 1.255 | 1.355 | 65.11 |
| yz | −0.006 | −0.006 | 13.89 |
| xz | 0.019 | 0.021 | 5.14 |
| xy | −0.001 | −0.001 | −10.36 |

The first three add up to a volume coefficient of 168.0×10⁻⁶/K, and the shears are engineering strains. The tensor's principal values are 39.0, 61.8, 67.3×10⁻⁶/K. Zero-point motion alone swells the static cell by 0.60% in volume. The heat capacity at constant pressure adds T·V·α·C·α, which is 0.1867 k per atom at 300 K.

| T (K) | γ = αBV/Cv | α along a (10⁻⁶/K) | along b | along c | α volume | Volume over the static one (%) | Cp (J/(K mol of atoms)) |
| --- | --- | --- | --- | --- | --- | --- | --- |
| 30 | 2.239 | 43.85 | 26.59 | 46.56 | 115.09 | 0.779 | 9.463 |
| 40 | 1.993 | 48.28 | 31.03 | 53.49 | 130.94 | 0.903 | 12.126 |
| 50 | 1.837 | 51.30 | 33.89 | 57.58 | 140.94 | 1.039 | 14.200 |
| 75 | 1.626 | 55.53 | 37.73 | 62.48 | 153.94 | 1.410 | 17.619 |
| 100 | 1.513 | 57.52 | 39.53 | 64.48 | 159.73 | 1.803 | 19.756 |
| 125 | 1.440 | 58.60 | 40.53 | 65.46 | 162.79 | 2.207 | 21.254 |
| 150 | 1.391 | 59.24 | 41.15 | 66.00 | 164.60 | 2.616 | 22.354 |
| 200 | 1.334 | 59.93 | 41.84 | 66.56 | 166.54 | 3.444 | 23.829 |
| 250 | 1.303 | 60.27 | 42.19 | 66.81 | 167.49 | 4.280 | 24.772 |
| 300 | 1.285 | 60.46 | 42.39 | 66.96 | 168.03 | 5.119 | 25.444 |

Under 30 K the mesh is too coarse for the few modes that count. By 350 K the strain from warming has passed 1.7% in the mean or 3% in one direction, and a theory of first order gives no value.

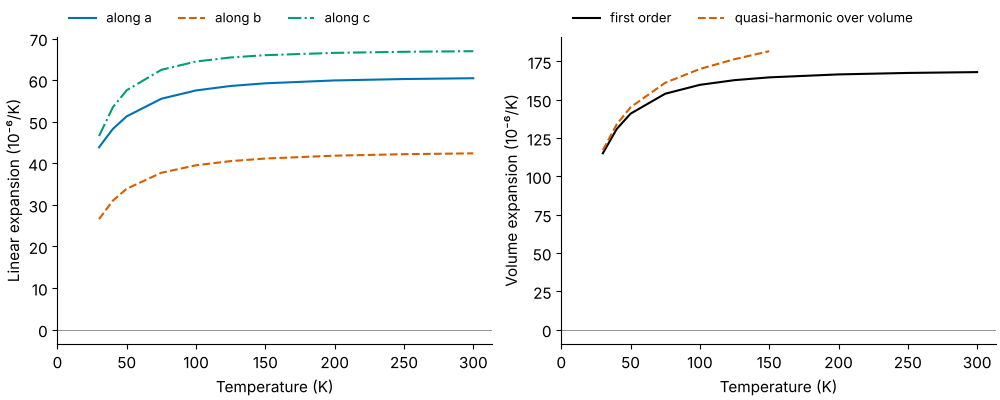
The coefficients of thermal expansion of S4, along the conventional cell's axes to first order (left) and of its volume (right). The first-order curves end before the strain from warming passes 1.7% in the mean or 3% in one direction. The quasi-harmonic curve ends where its least free energy leaves the volumes in the fit, or at 1,000 K.

#### The quasi-harmonic approximation over volume

At each of these volumes the cell's shape and the atoms were relaxed in the static potential, and the phonons were calculated again. Energies are in meV per atom, the static one being measured from the static minimum.

| Change (%) | Volume (Å³/atom) | Static energy | Static pressure (GPa) | Lowest mode (THz) | Mean (THz) | Phonons' free energy at 0 K | 300 K | 600 K | 900 K | In the fit |
| --- | --- | --- | --- | --- | --- | --- | --- | --- | --- | --- |
| −3.5 | 35.470 | 1.26 | 0.328 | 0.07 | 3.588 | 22.26 | −67.59 | −245.36 | −463.13 | yes |
| −2.0 | 36.022 | 0.40 | 0.177 | 0.07 | 3.557 | 22.07 | −69.09 | −248.33 | −467.58 | yes |
| −1.0 | 36.389 | 0.10 | 0.086 | 0.06 | 3.538 | 21.95 | −70.04 | −250.22 | −470.41 | yes |
| 0.0 | 36.757 | 0.00 | 0.000 | 0.06 | 3.520 | 21.83 | −70.97 | −252.07 | −473.18 | yes |
| 1.0 | 37.124 | 0.09 | −0.079 | 0.05 | 3.502 | 21.72 | −71.93 | −253.97 | −476.01 | yes |
| 2.0 | 37.492 | 0.36 | −0.153 | 0.04 | 3.484 | 21.62 | −72.87 | −255.83 | −478.80 | yes |
| 3.5 | 38.043 | 1.06 | −0.251 | 0.02 | 3.460 | 21.46 | −74.24 | −258.55 | −482.86 | yes |
| 5.0 | 38.594 | 2.07 | −0.336 | 0.01i | 3.438 | 21.32 | −75.61 | −261.28 | −486.94 | no |
| 7.0 | 39.330 | 3.84 | −0.429 | 0.07i | 3.409 | 21.15 | −77.56 | −265.15 | −492.74 | no |
| 9.5 | 40.249 | 6.55 | −0.512 | 0.10i | 3.381 | 20.98 | −79.60 | −269.21 | −498.81 | no |

Modes that are imaginary or under 0.1 THz are left out of the sums, and take their entropy with them. So the fit uses the longest run of volumes round the static one in which a real lowest mode keeps a third of its frequency, the share that is left out changes by under 0.05%, the cell relaxed, and the results lie on smooth curves.

The static energy is fitted by a third-order Birch–Murnaghan curve, which gives the calculated pressures within 0.01 GPa, and the phonons' free energy by a parabola, which misses it at 300 K by at most 0.019 meV per atom. Their sum F is least at the equilibrium volume. There B = V·∂²F/∂V², α = (∂s/∂V)/B with s the entropy, and Cp = Cv + T·V·B·α².

| T (K) | Volume (Å³/atom) | B (GPa) | α volume (10⁻⁶/K) | The same to first order | Cp (J/(K mol of atoms)) |
| --- | --- | --- | --- | --- | --- |
| 0 | 36.9773 | 8.1 | 0.0 | 0.0 | 0.000 |
| 50 | 37.1432 | 7.8 | 145.1 | 140.9 | 14.277 |
| 75 | 37.2860 | 7.6 | 161.1 | 153.9 | 17.688 |
| 100 | 37.4411 | 7.5 | 170.1 | 159.7 | 19.825 |
| 125 | 37.6038 | 7.3 | 176.5 | 162.8 | 21.331 |
| 150 | 37.7730 | 7.1 | 181.7 | 164.6 | 22.444 |

By 200 K the least free energy has left the volumes in the fit, and no value is given.

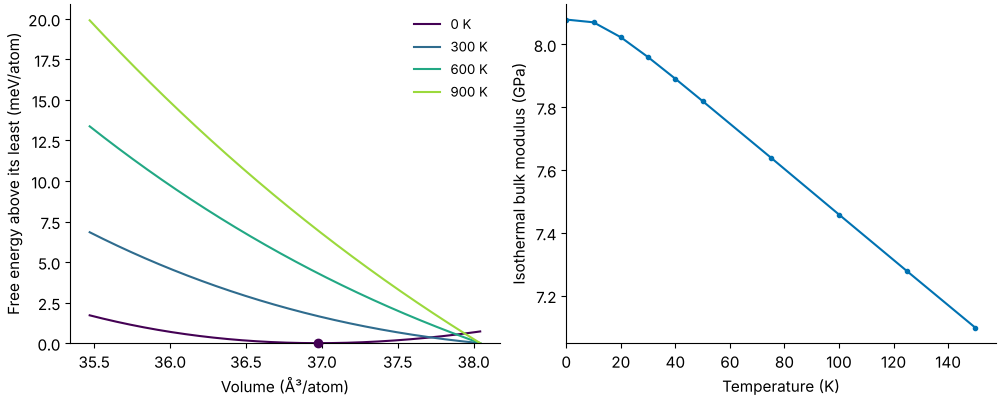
The fitted quasi-harmonic free energy of S4 against volume, each curve measured from its own lowest value, with a dot on each minimum that lies inside the range (left). The bulk modulus is the curvature at the minimum (right).

#### Error bars

The first-order calculation was repeated with a supercell of 546 atoms, a mesh of 8×6×4 and strains of ±1.0%. Its lowest mode is 0.07 THz. At 300 K the two runs give the following.

| Run | α along a (10⁻⁶/K) | along b | along c | α volume | γ = αBV/Cv | Static B (GPa) | Cp (J/(K mol of atoms)) | Entropy (J/(K mol of atoms)) |
| --- | --- | --- | --- | --- | --- | --- | --- | --- |
| Main | 60.46 | 42.39 | 66.96 | 168.03 | 1.28 | 8.25 | 25.44 | 48.88 |
| Repeated | 61.49 | 41.83 | 65.08 | 167.02 | 1.28 | 8.26 | 25.43 | 48.90 |

The route over volume ends at 150 K, so the two theories' difference there is carried to 300 K in proportion to the temperature.

| Value | Source | Arithmetic | Change |
| --- | --- | --- | --- |
| Volume expansion, first order (10⁻⁶/K) | supercell, mesh and strain | 167.02 − 168.03 | −1.01 |
| Volume expansion, first order (10⁻⁶/K) | the two theories | (181.67 − 164.60) × 300/150 | 34.14 |
| Grüneisen parameter, αBV/Cv | supercell, mesh and strain | 1.28 − 1.28 | 0.00 |
| Grüneisen parameter, αBV/Cv | the two theories | 34.14 × 0.0076, which is BV/Cv in 10⁶ K | 0.26 |
| Cp (J/(K mol of atoms)) | supercell, mesh and strain | 25.43 − 25.44 | −0.01 |
| Cp (J/(K mol of atoms)) | the expansion's bar | 2 × 34.15/168.03 × 1.55, which is Cp − Cv | 0.63 |
| Vibrational entropy (J/(K mol of atoms)) | supercell, mesh and strain | 48.90 − 48.88 | 0.02 |
| Static bulk modulus (GPa) | supercell, mesh and strain | 8.26 − 8.25 | 0.01 |

A value's bar is the root of the sum of the squares of its changes, and at least one in the last place that is printed.

### The polymorph's values

| At 300 K | Value | Error bar | The bar covers |
| --- | --- | --- | --- |
| Volume expansion, first order (10⁻⁶/K) | 168.0 | ±34.2 | supercell, mesh and strain; the two theories |
| Grüneisen parameter, αBV/Cv | 1.28 | ±0.26 | supercell, mesh and strain; the two theories |
| Cp (J/(K mol of atoms)) | 25.44 | ±0.63 | supercell, mesh and strain; the expansion's bar |
| Vibrational entropy (J/(K mol of atoms)) | 48.88 | ±0.02 | supercell, mesh and strain |
| Static bulk modulus (GPa) | 8.3 | ±0.1 | supercell, mesh and strain |
| Cp (J/(g K)) | 0.302 | ±0.007 | supercell, mesh and strain; the expansion's bar |
| Debye temperature of the hot limit, from the mean square frequency (K) | 288 | not calculated | nothing |

The linear expansion of S4 at 300 K, to first order and in 10⁻⁶/K, is:

| Run | Along a | Along b | Along c | Least principal value | Middle | Greatest |
| --- | --- | --- | --- | --- | --- | --- |
| Main | 60.5 | 42.4 | 67.0 | 39.0 | 61.8 | 67.3 |
| Repeated with other settings | 61.5 | 41.8 | 65.1 | 39.3 | 62.4 | 65.3 |

As a test, six supercells were drawn from the harmonic phonons' own distribution of displacements, with zero-point motion. This is the rms force that the harmonic constants miss in them, as a share of the whole, at the first of 100, 300 and 600 K where it passes 40%. The test's supercell is smaller than the phonons', and has harmonic constants of its own. A large share need not shift an element's mean frequency much.

| T (K) | All atoms of S4 | Ge | Br | Ba |
| --- | --- | --- | --- | --- |
| 300 | 43% | 32% | 49% | 36% |

No bar covers anharmonicity beyond the quasi-harmonic level or the functional's error. In S4 43% of the rms force at 300 K isn't harmonic, so its values at that temperature and above are rough. No separate long-range electric term is added to the phonons, so the splitting of longitudinal from transverse optical modes is missing at Γ and rough near it. Values above room temperature assume that the phase survives.

## Inelastic neutron scattering of polymorph S4

The phonons here are calculated in the learned interatomic potential that was used for the structure search.

A neutron that creates a phonon loses that phonon's energy, so the scattering at each momentum transfer Q maps the spectrum. For one mode of angular frequency ω and eigenvector e, the strength is |Σ b·exp(−Q·U·Q/2)·(Q·e)/√m|²·(n + 1)·ħ/(2ω). Σ runs over the primitive cell's N atoms, b is the natural element's coherent scattering length in pymatgen's table, U the atom's mean square displacement, m its mass and n the mode's occupation. The dynamical matrix is taken at Q with the atoms' positions in its phases, so e already holds the phase factor through which the atoms interfere. S(Q, E) is the sum of the strengths in an energy bin, averaged over the directions of Q, and divided by N and by the bin's width. Modes under 0.1 THz are left out.

### Polymorph S4

The phonons are the learned potential's, from a supercell of 1176 atoms. In each of 40 shells of Q, 0.25 1/Å thick, 100 vectors were drawn at random. The table gives S(Q, E) in thousandths of fm² per meV and atom, averaged over ranges of Q in 1/Å. Empty rows are skipped. Below the optical modes the scattering comes from few of the vectors, and is the least sure. Warming fills the low modes, but its thermal factor also weakens every one-phonon line, so the warm spectrum can lie under the cold one at high energies.

| Energy (meV) | 20 K, Q 0 to 2 | 20 K, Q 2 to 4 | 20 K, Q 4 to 6 | 20 K, Q 6 to 8 | 20 K, Q 8 to 10 | 300 K, Q 2 to 10 |
| --- | --- | --- | --- | --- | --- | --- |
| 0.0 to 1.1 | 8.7 | 101.3 | 151.1 | 495.1 | 815.0 | 577.4 |
| 1.1 to 2.3 | 39.4 | 333.5 | 748.4 | 1279.4 | 1904.1 | 1430.2 |
| 2.3 to 3.4 | 44.5 | 354.2 | 791.4 | 1340.0 | 1870.7 | 1099.0 |
| 3.4 to 4.5 | 33.5 | 269.4 | 603.3 | 1039.3 | 1477.6 | 682.6 |
| 4.5 to 5.6 | 22.4 | 164.0 | 397.5 | 674.7 | 926.3 | 391.6 |
| 5.6 to 6.8 | 10.8 | 83.3 | 199.8 | 346.5 | 492.5 | 193.0 |
| 6.8 to 7.9 | 1.2 | 11.6 | 30.5 | 53.6 | 79.7 | 36.1 |
| 7.9 to 9.0 | 1.6 | 18.0 | 41.5 | 75.1 | 112.2 | 44.5 |
| 9.0 to 10.1 | 4.9 | 32.2 | 79.5 | 136.6 | 176.1 | 35.9 |
| 10.1 to 11.3 | 12.2 | 79.6 | 200.8 | 339.6 | 463.4 | 110.2 |
| 11.3 to 12.4 | 3.5 | 22.9 | 58.5 | 106.1 | 151.5 | 45.8 |
| 12.4 to 13.5 | 4.8 | 32.6 | 81.0 | 142.5 | 208.8 | 56.2 |
| 13.5 to 14.7 | 8.2 | 114.7 | 246.7 | 442.7 | 646.7 | 130.3 |
| 14.7 to 15.8 | 3.6 | 25.1 | 63.1 | 109.0 | 155.2 | 38.3 |
| 15.8 to 16.9 | 1.1 | 6.7 | 15.4 | 27.3 | 39.4 | 10.0 |
| 16.9 to 18.0 | 1.1 | 5.7 | 14.7 | 23.8 | 38.3 | 8.9 |
| 18.0 to 19.2 | 0.1 | 0.2 | 0.6 | 1.3 | 1.5 | 0.3 |
| 28.2 to 29.3 | 2.6 | 13.8 | 36.6 | 63.7 | 89.8 | 10.5 |
| 29.3 to 30.4 | 0.1 | 0.6 | 1.6 | 3.0 | 4.3 | 0.5 |
| 39.4 to 40.6 | 2.2 | 8.7 | 27.7 | 45.5 | 62.2 | 8.2 |
| 40.6 to 41.7 | 3.8 | 14.6 | 46.8 | 78.9 | 103.1 | 13.2 |
| 41.7 to 42.8 | 3.2 | 11.3 | 38.0 | 62.0 | 83.2 | 11.0 |
| 42.8 to 44.0 | 0.8 | 3.1 | 10.8 | 17.5 | 24.0 | 3.1 |

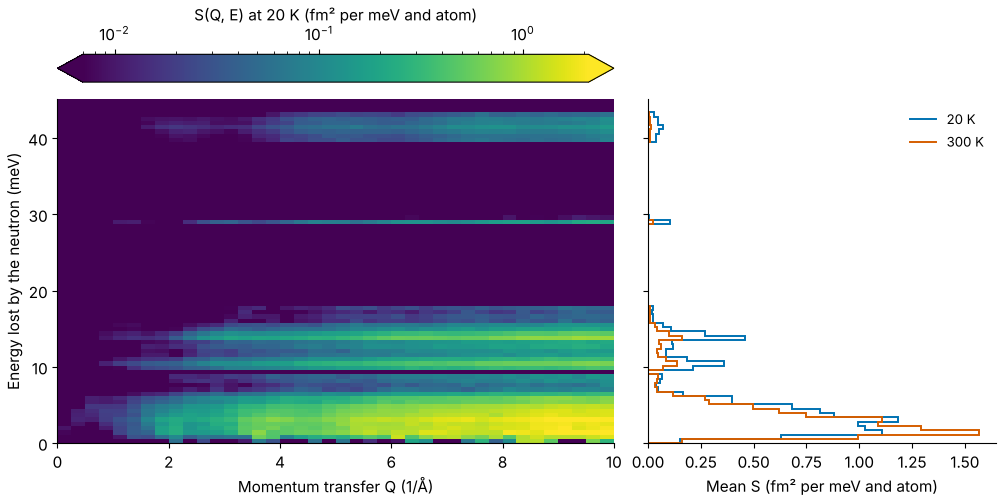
The coherent one-phonon scattering by a powder of S4 at 20 K (left, on a logarithmic scale), and its mean over Q from 2 to 10 1/Å at two temperatures (right). The speckle comes from sampling 100 vectors in each shell of Q.

These are the peaks of the mean spectrum at 20 K. A peak is a bin, 0.56 meV wide, that stands over three combined standard errors above the dip between it and any higher one. The search starts after the first bin that lies wholly above 0.1 THz, and at most the ten highest are listed.

| Energy (meV) | THz | S (fm² per meV and atom) | Standard error of S over ten batches of directions |
| --- | --- | --- | --- |
| 1.4 | 0.34 | 1.1072 | ±0.0168 |
| 3.1 | 0.75 | 1.1854 | ±0.0151 |
| 8.7 | 2.11 | 0.0653 | ±0.0009 |
| 10.4 | 2.52 | 0.3593 | ±0.0031 |
| 13.8 | 3.34 | 0.4569 | ±0.0038 |
| 17.8 | 4.29 | 0.0245 | ±0.0006 |
| 29.0 | 7.02 | 0.1019 | ±0.0011 |
| 41.4 | 10.02 | 0.0714 | ±0.0008 |

### Limits

As a test, six supercells were drawn from the harmonic phonons' own distribution of displacements, with zero-point motion. This is the rms force that the harmonic constants miss in them, as a share of the whole, at the first of 100, 300 and 600 K where it passes 40%. The test's supercell is smaller than the phonons', and has harmonic constants of its own. A large share need not shift an element's mean frequency much.

| T (K) | All atoms of S4 | Ge | Br | Ba |
| --- | --- | --- | --- | --- |
| 300 | 43% | 32% | 49% | 36% |

The bars cover the sampling alone. Incoherent scattering, absorption, scattering by several phonons and the modes' widths are left out, as is which Q and E an instrument can reach. In S4 43% of the rms force at 300 K isn't harmonic, so its values at that temperature and above are rough. No separate long-range electric term is added to the phonons, so the splitting of longitudinal from transverse optical modes is missing at Γ and rough near it.

## Powder patterns and thermal motion of polymorph S4

DFT here is VASP in r²SCAN+rVV10.

The phonons here are calculated in the learned interatomic potential that was used for the structure search.

A powder pattern is how a laboratory would recognise the phase. The lines' places follow from the cell by Bragg's law, λ = 2d sin θ, and their strengths from the structure factor F = Σ f·exp(−2π² g·U·g)·exp(2πi g·r), summed over the atoms. Here g is the reciprocal vector of length 1/d, r an atom's place, U its tensor of mean square displacements, and f its scattering strength. For X-rays f starts at the atomic number and falls with sin θ/λ, and for neutrons it's a fixed length, which doesn't grow with the atomic number. Both come from standard tables for neutral, natural atoms. The wavelength is set to λ = 1.5406 Å (copper Kα₁) throughout.

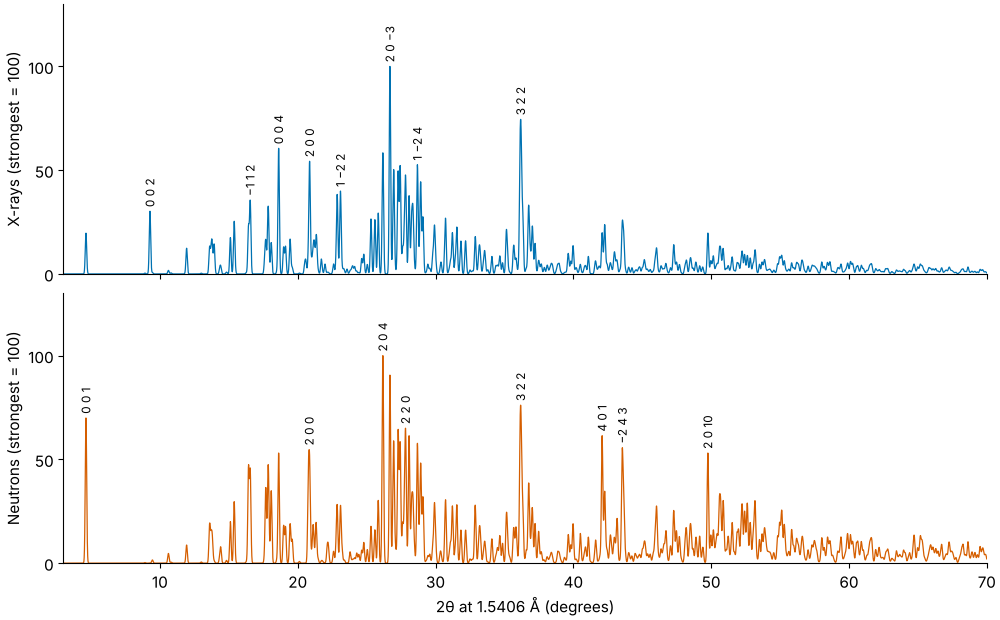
The calculated powder pattern of S4, for X-rays (top) and neutrons (bottom). Lines are given a full width of 0.12°, and some strong peaks are labelled, in the conventional cell of S4, by the reflection that adds the most at their top.

### Polymorph S4

DFT's static cell, in P1, has a = 8.428, b = 9.881 and c = 19.021 Å, with α = 82.1°, β = 82.5° and γ = 89.6°. The thermal strain comes from the learned potential's phonons in twelve strained cells. To first order it is the elastic compliance times Σ E·γ/V, where E is a mode's energy with its zero-point part, γ its Grüneisen tensor and V the volume. At 300 K that gives 1.84%, 1.30% and 2.03% along a, b and c. The cell then has a = 8.583, b = 10.009 and c = 19.407 Å, with α = 82.0°, β = 82.5° and γ = 89.8°, which is 5.2% larger in volume. The fractional coordinates are left as DFT's.

#### Thermal motion

An atom of mass m has U = Σ E·e·e*/(m·ω²), averaged over the mesh's wave vectors and summed over the branches, where E is a mode's energy with its zero-point part and e the atom's part of its eigenvector. These come from the learned potential's harmonic phonons, on a mesh of 10×8×4. A finite mesh misses a little of the longest waves' motion. At 300 K the distinct sites have the following, in Å², with B = 8π²U for the mean.

| Element and Wyckoff letter | x | y | z | Least U | Middle | Greatest | Mean U | B |
| --- | --- | --- | --- | --- | --- | --- | --- | --- |
| Ge a | 0.6610 | 0.8338 | 0.7285 | 0.0353 | 0.0434 | 0.0520 | 0.0436 | 3.44 |
| Ge a | 0.3082 | 0.4408 | 0.2855 | 0.0315 | 0.0409 | 0.0432 | 0.0386 | 3.04 |
| Ge a | 0.8095 | 0.9869 | 0.2840 | 0.0328 | 0.0392 | 0.0439 | 0.0386 | 3.05 |
| Ge a | 0.1750 | 0.3760 | 0.7273 | 0.0306 | 0.0391 | 0.0502 | 0.0400 | 3.16 |
| Ge a | 0.7420 | 0.2979 | 0.4880 | 0.0350 | 0.0414 | 0.0493 | 0.0419 | 3.31 |
| Ge a | 0.2281 | 0.7857 | 0.5245 | 0.0311 | 0.0449 | 0.0495 | 0.0418 | 3.30 |
| Br a | 0.6647 | 0.6002 | 0.7363 | 0.0349 | 0.0873 | 0.0975 | 0.0733 | 5.78 |
| Br a | 0.5434 | 0.5393 | 0.2295 | 0.0354 | 0.0728 | 0.0934 | 0.0672 | 5.31 |
| Br a | 0.3108 | 0.2109 | 0.2843 | 0.0329 | 0.0786 | 0.0872 | 0.0662 | 5.23 |
| Br a | 0.4178 | 0.8993 | 0.7801 | 0.0436 | 0.0640 | 0.0929 | 0.0668 | 5.28 |
| Br a | 0.3835 | 0.2857 | 0.7862 | 0.0398 | 0.0553 | 0.0817 | 0.0589 | 4.65 |
| Br a | 0.3604 | 0.9341 | 0.0886 | 0.0269 | 0.0316 | 0.0451 | 0.0345 | 2.73 |
| Br a | 0.1183 | 0.4862 | 0.9246 | 0.0311 | 0.0387 | 0.0498 | 0.0399 | 3.15 |
| Br a | 0.0507 | 0.9224 | 0.2306 | 0.0377 | 0.0717 | 0.0843 | 0.0646 | 5.10 |
| Br a | 0.8570 | 0.6331 | 0.0978 | 0.0267 | 0.0341 | 0.0608 | 0.0405 | 3.20 |
| Br a | 0.9417 | 0.2823 | 0.7897 | 0.0353 | 0.0789 | 0.0980 | 0.0707 | 5.58 |
| Br a | 0.6109 | 0.9343 | 0.2187 | 0.0374 | 0.0604 | 0.0829 | 0.0602 | 4.76 |
| Br a | 0.7544 | 0.8692 | 0.3964 | 0.0375 | 0.0634 | 0.1019 | 0.0676 | 5.34 |
| Br a | 0.1041 | 0.5313 | 0.2240 | 0.0353 | 0.0577 | 0.0899 | 0.0610 | 4.81 |
| Br a | 0.7001 | 0.9292 | 0.6112 | 0.0439 | 0.0973 | 0.1090 | 0.0834 | 6.59 |
| Br a | 0.8630 | 0.9013 | 0.7854 | 0.0384 | 0.0714 | 0.1063 | 0.0720 | 5.69 |
| Br a | 0.2596 | 0.4907 | 0.3997 | 0.0400 | 0.0897 | 0.0913 | 0.0737 | 5.82 |
| Br a | 0.4004 | 0.3637 | 0.0764 | 0.0325 | 0.0383 | 0.0557 | 0.0422 | 3.33 |
| Br a | 0.5767 | 0.7127 | 0.9440 | 0.0333 | 0.0405 | 0.0497 | 0.0412 | 3.25 |
| Br a | 0.0848 | 0.9101 | 0.9359 | 0.0281 | 0.0360 | 0.0459 | 0.0367 | 2.90 |
| Br a | 0.6287 | 0.1729 | 0.9180 | 0.0268 | 0.0405 | 0.0520 | 0.0398 | 3.14 |
| Br a | 0.7670 | 0.4926 | 0.4073 | 0.0423 | 0.0689 | 0.0745 | 0.0619 | 4.89 |
| Br a | 0.0032 | 0.6516 | 0.5403 | 0.0421 | 0.0648 | 0.0670 | 0.0580 | 4.58 |
| Br a | 0.9672 | 0.1700 | 0.4727 | 0.0389 | 0.0656 | 0.0683 | 0.0576 | 4.55 |
| Br a | 0.2037 | 0.9388 | 0.6046 | 0.0422 | 0.0644 | 0.0779 | 0.0615 | 4.85 |
| Br a | 0.2565 | 0.9039 | 0.4112 | 0.0320 | 0.0954 | 0.1173 | 0.0816 | 6.44 |
| Br a | 0.5221 | 0.1771 | 0.4724 | 0.0426 | 0.0586 | 0.0676 | 0.0563 | 4.44 |
| Br a | 0.7106 | 0.3567 | 0.6013 | 0.0359 | 0.0865 | 0.1106 | 0.0777 | 6.13 |
| Br a | 0.4491 | 0.6546 | 0.5383 | 0.0421 | 0.0568 | 0.0687 | 0.0559 | 4.41 |
| Br a | 0.2097 | 0.3097 | 0.6162 | 0.0374 | 0.0633 | 0.1096 | 0.0701 | 5.54 |
| Br a | 0.9156 | 0.1829 | 0.0763 | 0.0316 | 0.0435 | 0.0534 | 0.0428 | 3.38 |
| Br a | 0.1752 | 0.6068 | 0.7226 | 0.0308 | 0.0463 | 0.0800 | 0.0524 | 4.13 |
| Br a | 0.8080 | 0.2169 | 0.2857 | 0.0338 | 0.0511 | 0.0769 | 0.0540 | 4.26 |
| Ba a | 0.2350 | 0.6577 | 0.0403 | 0.0208 | 0.0240 | 0.0614 | 0.0354 | 2.80 |
| Ba a | 0.2492 | 0.1818 | 0.9720 | 0.0210 | 0.0244 | 0.0535 | 0.0330 | 2.60 |
| Ba a | 0.7377 | 0.9264 | 0.0311 | 0.0206 | 0.0242 | 0.0839 | 0.0429 | 3.38 |
| Ba a | 0.7491 | 0.4323 | 0.9882 | 0.0218 | 0.0250 | 0.1427 | 0.0632 | 4.99 |

| T (K) | Mean U of Ge | Mean U of Br | Mean U of Ba |
| --- | --- | --- | --- |
| 0 | 0.0026 | 0.0040 | 0.0025 |
| 100 | 0.0140 | 0.0201 | 0.0148 |
| 200 | 0.0273 | 0.0395 | 0.0292 |
| 300 | 0.0407 | 0.0591 | 0.0436 |
| 400 | 0.0542 | 0.0787 | 0.0581 |
| 600 | 0.0812 | 0.1179 | 0.0871 |
| 900 | 0.1218 | 0.1767 | 0.1306 |

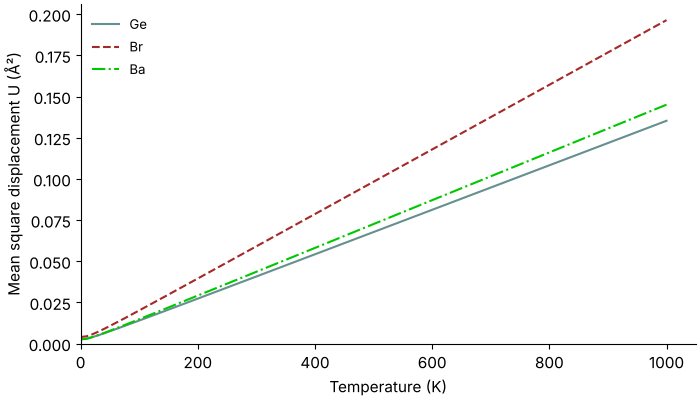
The harmonic mean square displacement along one direction in S4, averaged over directions and over each element's atoms. What remains at 0 K is zero-point motion.

#### The strongest X-ray line, worked through

For 2 0 −3, d = 3.3372 Å, so 2θ = 26.69° and sin θ/λ = 0.1498 per Å. Each element's sum is over its atoms in the calculated cell of 42, and holds their phases and thermal factors.

| Element | f (electrons) | Sum, real part | Imaginary part |
| --- | --- | --- | --- |
| Ge | 27.50 | 2.811 | −0.859 |
| Br | 30.10 | −17.947 | 4.911 |
| Ba | 47.85 | −2.911 | 0.736 |

Adding f times each sum gives |F| = 623.0 electrons. The line's strength is |F|² times the number of equivalent reflections, 2, times the Lorentz and polarisation factor (1 + cos²2θ)/(sin²θ·cos θ) = 34.7. Neutrons have the same form without the factor 1 + cos²2θ.

#### Lines

From 2θ = 3.1° to 70°, 730 distinct reflections reach 1% of the strongest for X-rays or for neutrons. These are the 150 strongest. Reflections that overlap are listed apart.

| h k l | d (Å) | 2θ (°) | Equivalents | X-ray F (electrons) | X-ray strength (strongest = 100) | Neutron F (fm) | Neutron strength (strongest = 100) |
| --- | --- | --- | --- | --- | --- | --- | --- |
| 0 0 1 | 19.0490 | 4.64 | 2 | 47.3 | 20.3 | 18.7 | 80.6 |
| 0 0 2 | 9.5245 | 9.28 | 2 | 117.9 | 31.2 | 1.5 | 0.1 |
| 0 1 2 | 7.4072 | 11.94 | 2 | 94.5 | 12.1 | 16.2 | 9.1 |
| 1 −1 0 | 6.5037 | 13.60 | 2 | 110.7 | 12.7 | 27.5 | 20.4 |
| 1 1 1 | 6.4560 | 13.71 | 2 | 79.9 | 6.5 | 20.3 | 10.9 |
| 0 1 −2 | 6.4301 | 13.76 | 2 | 94.6 | 9.1 | 14.3 | 5.4 |
| 1 1 0 | 6.4085 | 13.81 | 2 | 83.8 | 7.1 | 19.8 | 10.3 |
| 0 0 3 | 6.3497 | 13.94 | 2 | 121.7 | 14.6 | 6.6 | 1.1 |
| −1 1 1 | 6.1395 | 14.42 | 2 | 58.9 | 3.2 | 18.2 | 7.9 |
| 1 1 2 | 5.8573 | 15.11 | 2 | 147.1 | 18.1 | 32.5 | 23.0 |
| 1 1 −1 | 5.7527 | 15.39 | 2 | 179.2 | 25.9 | 40.2 | 34.0 |
| 1 −1 2 | 5.3917 | 16.43 | 2 | 179.9 | 22.8 | 53.0 | 52.0 |
| −1 1 2 | 5.3505 | 16.55 | 2 | 226.5 | 35.6 | 52.4 | 50.2 |
| 1 1 3 | 5.0117 | 17.68 | 2 | 158.4 | 15.2 | 50.4 | 40.8 |
| 0 2 1 | 4.9687 | 17.84 | 2 | 190.2 | 21.6 | 46.0 | 33.4 |
| 0 2 0 | 4.9550 | 17.89 | 2 | 165.7 | 16.3 | 42.2 | 28.0 |
| 1 1 −2 | 4.9030 | 18.08 | 2 | 164.0 | 15.6 | 51.1 | 40.2 |
| 0 0 4 | 4.7622 | 18.62 | 2 | 338.4 | 62.5 | 64.9 | 61.1 |
| 0 2 2 | 4.6730 | 18.98 | 2 | 158.3 | 13.2 | 38.3 | 20.5 |
| 0 2 −1 | 4.6391 | 19.12 | 2 | 161.7 | 13.5 | 38.0 | 19.9 |
| 1 −1 3 | 4.5622 | 19.44 | 2 | 178.5 | 15.9 | 37.5 | 18.7 |
| −1 1 3 | 4.5248 | 19.60 | 2 | 78.7 | 3.0 | 30.9 | 12.5 |
| 2 0 1 | 4.2733 | 20.77 | 2 | 135.8 | 8.0 | 61.3 | 44.1 |
| 2 0 0 | 4.2543 | 20.86 | 2 | 351.4 | 53.3 | 62.1 | 44.8 |
| 0 2 3 | 4.2036 | 21.12 | 2 | 163.7 | 11.3 | 42.1 | 20.1 |
| 1 2 2 | 4.1860 | 21.21 | 2 | 178.2 | 13.2 | 18.8 | 4.0 |
| 0 2 −2 | 4.1626 | 21.33 | 2 | 158.1 | 10.3 | 42.9 | 20.5 |
| 1 −2 1 | 4.1541 | 21.37 | 2 | 162.7 | 10.9 | 15.6 | 2.7 |
| −1 2 2 | 4.0114 | 22.14 | 2 | 40.2 | 0.6 | 28.3 | 8.3 |
| 1 2 −1 | 3.9965 | 22.23 | 2 | 41.6 | 0.7 | 28.0 | 8.1 |
| 2 1 0 | 3.8883 | 22.85 | 2 | 167.0 | 10.0 | 36.3 | 12.9 |
| 1 2 3 | 3.8853 | 22.87 | 2 | 285.5 | 29.0 | 43.4 | 18.3 |
| 1 −2 2 | 3.8469 | 23.10 | 2 | 306.8 | 32.9 | 48.3 | 22.3 |
| 2 1 2 | 3.8435 | 23.12 | 2 | 138.5 | 6.7 | 29.2 | 8.1 |
| 2 1 3 | 3.6099 | 24.64 | 2 | 157.7 | 7.6 | 29.1 | 7.1 |
| 1 1 5 | 3.5879 | 24.80 | 2 | 180.0 | 9.8 | 37.1 | 11.4 |
| −2 1 2 | 3.5520 | 25.05 | 2 | 126.9 | 4.7 | 30.4 | 7.5 |
| 1 2 4 | 3.5151 | 25.32 | 2 | 292.3 | 24.6 | 44.9 | 16.1 |
| 1 −2 3 | 3.4772 | 25.60 | 2 | 309.9 | 27.0 | 48.6 | 18.5 |
| 2 −1 3 | 3.4450 | 25.84 | 2 | 331.4 | 30.3 | 67.3 | 34.8 |
| 2 0 4 | 3.4028 | 26.17 | 2 | 400.7 | 43.1 | 103.7 | 80.7 |
| 0 1 −5 | 3.3995 | 26.19 | 2 | 199.4 | 10.7 | 56.9 | 24.2 |
| 2 1 −2 | 3.3974 | 26.21 | 2 | 188.7 | 9.5 | 45.9 | 15.7 |
| 2 0 −3 | 3.3372 | 26.69 | 2 | 623.0 | 100.0 | 117.6 | 100.0 |
| 2 1 4 | 3.3096 | 26.92 | 2 | 222.0 | 12.5 | 54.1 | 20.8 |
| 0 3 0 | 3.3033 | 26.97 | 2 | 402.2 | 40.8 | 85.4 | 51.7 |
| 0 3 2 | 3.2664 | 27.28 | 2 | 430.5 | 45.6 | 91.3 | 57.8 |
| 2 2 1 | 3.2629 | 27.31 | 2 | 134.5 | 4.4 | 36.5 | 9.2 |
| 2 −2 0 | 3.2519 | 27.40 | 2 | 118.4 | 3.4 | 34.5 | 8.2 |
| 0 2 5 | 3.2491 | 27.43 | 2 | 268.0 | 17.5 | 53.0 | 19.2 |
| −2 1 3 | 3.2479 | 27.44 | 2 | 368.5 | 33.0 | 76.2 | 39.8 |
| 2 2 2 | 3.2280 | 27.61 | 2 | 228.4 | 12.5 | 55.8 | 21.1 |
| 0 2 −4 | 3.2151 | 27.72 | 2 | 219.2 | 11.4 | 46.6 | 14.6 |
| 2 −2 1 | 3.2099 | 27.77 | 2 | 223.6 | 11.8 | 54.9 | 20.2 |
| 2 2 0 | 3.2042 | 27.82 | 2 | 294.7 | 20.5 | 67.9 | 30.8 |
| −2 2 1 | 3.2011 | 27.85 | 2 | 309.3 | 22.5 | 71.0 | 33.6 |
| 0 0 6 | 3.1748 | 28.08 | 2 | 396.7 | 36.4 | 100.5 | 66.3 |
| 0 1 6 | 3.1551 | 28.26 | 2 | 333.6 | 25.4 | 69.6 | 31.4 |
| 1 2 5 | 3.1445 | 28.36 | 2 | 357.6 | 29.0 | 69.4 | 31.0 |
| 2 −1 4 | 3.1342 | 28.45 | 2 | 142.5 | 4.6 | 37.1 | 8.8 |
| 1 −2 4 | 3.1105 | 28.68 | 2 | 359.2 | 28.5 | 70.4 | 31.3 |
| 2 2 3 | 3.1080 | 28.70 | 2 | 325.1 | 23.3 | 69.1 | 30.0 |
| −1 3 1 | 3.0964 | 28.81 | 2 | 144.8 | 4.6 | 40.9 | 10.4 |
| 2 −2 2 | 3.0852 | 28.92 | 2 | 298.6 | 19.4 | 62.9 | 24.6 |
| 2 1 −3 | 3.0839 | 28.93 | 2 | 290.5 | 18.3 | 58.6 | 21.3 |
| −2 2 2 | 3.0697 | 29.07 | 2 | 251.7 | 13.6 | 52.2 | 16.8 |
| 2 2 −1 | 3.0660 | 29.10 | 2 | 272.8 | 16.0 | 57.7 | 20.4 |
| 2 0 −4 | 2.9837 | 29.92 | 2 | 335.9 | 22.8 | 73.8 | 31.7 |
| 1 3 3 | 2.9743 | 30.02 | 2 | 161.1 | 5.2 | 36.5 | 7.7 |
| 0 1 −6 | 2.9070 | 30.73 | 2 | 355.0 | 24.0 | 75.2 | 31.3 |
| 0 2 6 | 2.8623 | 31.22 | 2 | 317.2 | 18.5 | 75.5 | 30.7 |
| −1 1 6 | 2.8438 | 31.43 | 2 | 190.9 | 6.6 | 38.4 | 7.8 |
| 0 2 −5 | 2.8338 | 31.55 | 2 | 349.0 | 22.0 | 77.4 | 31.6 |
| 1 2 6 | 2.8078 | 31.85 | 2 | 295.8 | 15.5 | 57.8 | 17.3 |
| 1 −2 5 | 2.7787 | 32.19 | 2 | 256.5 | 11.4 | 48.9 | 12.1 |
| 0 1 7 | 2.7238 | 32.86 | 2 | 190.1 | 6.0 | 55.5 | 15.0 |
| 2 2 5 | 2.7200 | 32.90 | 2 | 189.5 | 5.9 | 40.8 | 8.1 |
| 2 0 −5 | 2.6690 | 33.55 | 2 | 232.8 | 8.6 | 42.1 | 8.3 |
| 3 −1 3 | 2.5985 | 34.49 | 2 | 156.4 | 3.6 | 41.2 | 7.6 |
| 1 3 −3 | 2.5855 | 34.67 | 2 | 242.7 | 8.7 | 57.6 | 14.7 |
| −3 1 2 | 2.5716 | 34.86 | 2 | 195.2 | 5.5 | 50.0 | 10.9 |
| 0 3 −4 | 2.5514 | 35.14 | 2 | 324.9 | 15.1 | 65.7 | 18.6 |
| 3 1 4 | 2.5464 | 35.22 | 2 | 216.9 | 6.7 | 52.1 | 11.7 |
| 2 −3 2 | 2.5138 | 35.69 | 2 | 246.6 | 8.4 | 52.5 | 11.5 |
| 2 3 −1 | 2.5040 | 35.83 | 2 | 164.3 | 3.7 | 46.6 | 9.0 |
| 0 4 2 | 2.4843 | 36.13 | 2 | 386.8 | 20.1 | 71.5 | 21.0 |
| 3 2 1 | 2.4839 | 36.13 | 2 | 374.7 | 18.8 | 71.4 | 20.9 |
| 2 3 4 | 2.4826 | 36.15 | 2 | 250.7 | 8.4 | 54.7 | 12.3 |
| 3 2 2 | 2.4807 | 36.18 | 2 | 385.9 | 19.9 | 74.7 | 22.8 |
| 0 4 0 | 2.4775 | 36.23 | 2 | 384.2 | 19.7 | 71.3 | 20.8 |
| 3 −2 0 | 2.4775 | 36.23 | 2 | 392.7 | 20.6 | 75.4 | 23.2 |
| 3 −2 1 | 2.4709 | 36.33 | 2 | 384.6 | 19.6 | 73.8 | 22.1 |
| 3 2 0 | 2.4458 | 36.72 | 2 | 242.7 | 7.6 | 37.6 | 5.6 |
| −3 2 1 | 2.4429 | 36.76 | 2 | 241.8 | 7.6 | 38.0 | 5.7 |
| 2 0 7 | 2.4429 | 36.76 | 2 | 389.1 | 19.6 | 91.9 | 33.6 |
| 3 2 3 | 2.4366 | 36.86 | 2 | 260.8 | 8.7 | 42.7 | 7.2 |
| 1 3 6 | 2.4313 | 36.94 | 2 | 185.1 | 4.4 | 44.5 | 7.8 |
| 0 4 3 | 2.4265 | 37.02 | 2 | 350.9 | 15.7 | 76.0 | 22.7 |
| 3 −2 2 | 2.4242 | 37.06 | 2 | 257.3 | 8.4 | 42.9 | 7.2 |
| 0 4 −1 | 2.4138 | 37.22 | 2 | 346.9 | 15.1 | 75.2 | 21.9 |
| 2 0 −6 | 2.3978 | 37.48 | 2 | 214.1 | 5.7 | 64.8 | 16.1 |
| 2 −3 4 | 2.2718 | 39.64 | 2 | 160.8 | 2.8 | 50.7 | 8.9 |
| 0 3 7 | 2.2623 | 39.81 | 2 | 230.2 | 5.7 | 48.4 | 8.1 |
| 2 3 −3 | 2.2532 | 39.98 | 2 | 315.6 | 10.7 | 70.2 | 16.8 |
| 2 3 6 | 2.2253 | 40.50 | 2 | 163.9 | 2.8 | 55.2 | 10.2 |
| −2 3 5 | 2.1950 | 41.09 | 2 | 293.7 | 8.7 | 66.7 | 14.4 |
| 4 0 1 | 2.1454 | 42.08 | 2 | 444.0 | 18.9 | 144.6 | 65.1 |
| 4 0 2 | 2.1366 | 42.26 | 2 | 446.6 | 18.9 | 101.1 | 31.6 |
| 0 0 9 | 2.1166 | 42.68 | 2 | 198.1 | 3.6 | 58.5 | 10.4 |
| 4 0 3 | 2.1020 | 43.00 | 2 | 276.2 | 7.0 | 53.6 | 8.6 |
| 2 4 4 | 2.0930 | 43.19 | 2 | 216.4 | 4.2 | 81.2 | 19.6 |
| 2 −4 2 | 2.0771 | 43.54 | 2 | 236.3 | 5.0 | 87.5 | 22.5 |
| −2 4 3 | 2.0761 | 43.56 | 2 | 440.9 | 17.2 | 104.2 | 31.8 |
| 2 4 −1 | 2.0718 | 43.65 | 2 | 440.8 | 17.1 | 104.8 | 32.1 |
| 2 0 −8 | 1.9703 | 46.03 | 2 | 316.5 | 7.8 | 90.4 | 21.8 |
| 0 1 10 | 1.9214 | 47.27 | 2 | 259.6 | 5.0 | 65.1 | 10.8 |
| −2 3 7 | 1.9201 | 47.30 | 2 | 308.1 | 7.0 | 71.6 | 13.0 |
| 0 0 10 | 1.9049 | 47.70 | 2 | 182.4 | 2.4 | 55.3 | 7.7 |
| 4 0 6 | 1.8855 | 48.22 | 2 | 260.0 | 4.8 | 66.6 | 10.9 |
| 2 −3 7 | 1.8622 | 48.87 | 2 | 257.2 | 4.5 | 59.9 | 8.6 |
| 0 4 8 | 1.8518 | 49.16 | 2 | 198.5 | 2.7 | 66.4 | 10.5 |
| 0 4 −6 | 1.8322 | 49.72 | 2 | 215.9 | 3.1 | 71.0 | 11.8 |
| 2 0 10 | 1.8307 | 49.77 | 2 | 505.2 | 16.7 | 147.6 | 50.8 |
| 0 1 −10 | 1.8237 | 49.97 | 2 | 263.8 | 4.5 | 67.2 | 10.5 |
| 2 3 9 | 1.8173 | 50.16 | 2 | 352.1 | 8.0 | 83.1 | 15.9 |
| 2 0 −9 | 1.8028 | 50.59 | 2 | 401.6 | 10.2 | 113.8 | 29.4 |
| 4 0 7 | 1.7943 | 50.85 | 2 | 322.5 | 6.5 | 79.2 | 14.1 |
| 2 2 10 | 1.7939 | 50.86 | 2 | 224.5 | 3.1 | 63.7 | 9.1 |
| −2 3 8 | 1.7922 | 50.91 | 2 | 210.1 | 2.7 | 69.1 | 10.7 |
| −2 5 3 | 1.7720 | 51.53 | 2 | 346.7 | 7.3 | 95.1 | 19.9 |
| 4 0 −5 | 1.7613 | 51.87 | 2 | 247.6 | 3.7 | 62.3 | 8.5 |
| 2 −5 2 | 1.7522 | 52.16 | 2 | 258.4 | 3.9 | 78.6 | 13.4 |
| 2 5 −1 | 1.7493 | 52.25 | 2 | 413.5 | 10.0 | 114.4 | 28.2 |
| 2 5 5 | 1.7440 | 52.42 | 2 | 357.8 | 7.5 | 101.1 | 21.9 |
| 2 −3 8 | 1.7383 | 52.61 | 2 | 229.9 | 3.1 | 73.1 | 11.4 |
| −2 4 7 | 1.7372 | 52.65 | 2 | 283.2 | 4.6 | 79.4 | 13.4 |
| −2 5 4 | 1.7315 | 52.83 | 2 | 226.8 | 2.9 | 68.5 | 9.9 |
| 2 4 −5 | 1.7254 | 53.03 | 2 | 280.1 | 4.4 | 78.8 | 13.0 |
| 0 5 7 | 1.7214 | 53.16 | 2 | 309.6 | 5.4 | 93.4 | 18.2 |
| 2 3 −7 | 1.7199 | 53.21 | 2 | 344.8 | 6.7 | 85.8 | 15.4 |
| 2 −5 3 | 1.7058 | 53.69 | 2 | 313.2 | 5.4 | 85.5 | 15.1 |
| 0 2 −10 | 1.6998 | 53.90 | 2 | 247.5 | 3.3 | 60.9 | 7.6 |
| 5 −1 3 | 1.6698 | 54.94 | 2 | 268.3 | 3.8 | 77.0 | 11.8 |
| 0 5 −5 | 1.6650 | 55.11 | 2 | 306.7 | 4.9 | 93.6 | 17.3 |
| 2 4 9 | 1.6635 | 55.17 | 2 | 247.2 | 3.2 | 71.9 | 10.2 |
| 5 1 4 | 1.6599 | 55.30 | 2 | 266.0 | 3.6 | 76.3 | 11.4 |
| 2 −4 7 | 1.6454 | 55.83 | 2 | 229.8 | 2.7 | 67.6 | 8.9 |
| 4 −4 3 | 1.5782 | 58.43 | 2 | 256.9 | 3.0 | 65.4 | 7.7 |
| 4 0 11 | 1.4388 | 64.74 | 2 | 230.1 | 1.9 | 70.5 | 7.7 |
| 6 0 2 | 1.4303 | 65.17 | 2 | 317.6 | 3.6 | 85.0 | 11.1 |

### Limits

As a test, six supercells were drawn from the harmonic phonons' own distribution of displacements, with zero-point motion. This is the rms force that the harmonic constants miss in them, as a share of the whole, at the first of 100, 300 and 600 K where it passes 40%. The test's supercell is smaller than the phonons', and has harmonic constants of its own. A large share need not shift an element's mean frequency much.

| T (K) | All atoms of S4 | Ge | Br | Ba |
| --- | --- | --- | --- | --- |
| 300 | 43% | 32% | 49% | 36% |

Texture, absorption, anomalous scattering and diffuse scattering are left out. In S4 43% of the rms force at 300 K isn't harmonic, so its values at that temperature and above are rough. No separate long-range electric term is added to the phonons, so the splitting of longitudinal from transverse optical modes is missing at Γ and rough near it.

## Local structure and the atoms' vibrations of polymorph S4

The phonons here are calculated in the learned interatomic potential that was used for the structure search.

Total scattering and X-ray absorption fine structure see distances between atoms, blurred by vibration. Neighbours tend to move together, so the blur is less than their separate motions would give. For two atoms joined by the unit vector d, the mean square relative displacement is σ² = d·U₁·d + d·U₂·d − 2⟨(d·u₁)(d·u₂)⟩, where U is an atom's own mean square displacement and the last term is summed over all the phonons with their phases.

### Polymorph S4

The phonons are the learned potential's, from a supercell of 1176 atoms and a mesh of 10×8×4 wave vectors. Distances are those of its static structure, with no thermal expansion.

#### Near contacts

Each row is a set of contacts that symmetry makes equal, in the first shell of its two elements. Two elements are listed if their shortest distance is within 1.25 times the larger of their nearest-neighbour distances. A shell ends at the widest gap in their distances that begins within 1.35 times the shortest. σ² is in Å². The last column is the share of the two atoms' separate motion at 300 K that their moving together removes.

| Pair | Length (Å) | In the primitive cell | σ² at 20 K | σ² at 100 K | σ² at 200 K | σ² at 300 K | σ² at 450 K | σ² at 600 K | Correlation |
| --- | --- | --- | --- | --- | --- | --- | --- | --- | --- |
| Ge–Br | 2.256 | 1 | 0.0014 | 0.0014 | 0.0017 | 0.0021 | 0.0029 | 0.0038 | 97% |
| Ge–Br | 2.260 | 1 | 0.0014 | 0.0014 | 0.0017 | 0.0022 | 0.0030 | 0.0038 | 97% |
| Ge–Br | 2.262 | 1 | 0.0014 | 0.0014 | 0.0017 | 0.0022 | 0.0030 | 0.0038 | 97% |
| Ge–Br | 2.262 | 1 | 0.0014 | 0.0014 | 0.0017 | 0.0022 | 0.0030 | 0.0039 | 97% |
| Ge–Br | 2.263 | 1 | 0.0014 | 0.0014 | 0.0017 | 0.0022 | 0.0030 | 0.0039 | 97% |
| Ge–Br | 2.263 | 1 | 0.0014 | 0.0014 | 0.0017 | 0.0022 | 0.0030 | 0.0039 | 97% |
| Ge–Br | 2.264 | 1 | 0.0014 | 0.0014 | 0.0017 | 0.0022 | 0.0030 | 0.0039 | 97% |
| Ge–Br | 2.265 | 1 | 0.0014 | 0.0014 | 0.0017 | 0.0022 | 0.0030 | 0.0039 | 97% |
| Ge–Br | 2.266 | 1 | 0.0014 | 0.0014 | 0.0017 | 0.0022 | 0.0030 | 0.0039 | 97% |
| Ge–Br | 2.266 | 1 | 0.0014 | 0.0014 | 0.0017 | 0.0022 | 0.0030 | 0.0039 | 98% |
| Ge–Br | 2.267 | 1 | 0.0014 | 0.0014 | 0.0017 | 0.0022 | 0.0030 | 0.0039 | 98% |
| Ge–Br | 2.267 | 1 | 0.0014 | 0.0014 | 0.0017 | 0.0022 | 0.0030 | 0.0039 | 97% |
| Ge–Br | 2.268 | 1 | 0.0014 | 0.0014 | 0.0018 | 0.0022 | 0.0031 | 0.0040 | 98% |
| Ge–Br | 2.268 | 1 | 0.0014 | 0.0014 | 0.0017 | 0.0022 | 0.0031 | 0.0039 | 97% |
| Ge–Br | 2.268 | 1 | 0.0014 | 0.0014 | 0.0017 | 0.0022 | 0.0030 | 0.0039 | 98% |
| Ge–Br | 2.268 | 1 | 0.0014 | 0.0014 | 0.0017 | 0.0022 | 0.0031 | 0.0039 | 97% |
| Ge–Br | 2.268 | 1 | 0.0014 | 0.0014 | 0.0017 | 0.0022 | 0.0031 | 0.0039 | 97% |
| Ge–Br | 2.269 | 1 | 0.0014 | 0.0014 | 0.0018 | 0.0023 | 0.0031 | 0.0040 | 97% |
| Ge–Br | 2.272 | 1 | 0.0014 | 0.0014 | 0.0018 | 0.0022 | 0.0031 | 0.0040 | 97% |
| Ge–Br | 2.274 | 1 | 0.0014 | 0.0015 | 0.0018 | 0.0023 | 0.0032 | 0.0041 | 97% |
| Ge–Br | 2.274 | 1 | 0.0014 | 0.0015 | 0.0018 | 0.0023 | 0.0031 | 0.0040 | 97% |
| Ge–Br | 2.287 | 1 | 0.0015 | 0.0015 | 0.0019 | 0.0024 | 0.0034 | 0.0043 | 97% |
| Ge–Br | 2.289 | 1 | 0.0015 | 0.0015 | 0.0019 | 0.0024 | 0.0034 | 0.0044 | 97% |
| Ge–Br | 2.293 | 1 | 0.0015 | 0.0015 | 0.0019 | 0.0025 | 0.0034 | 0.0044 | 97% |
| Ba–Br | 3.167 | 1 | 0.0028 | 0.0041 | 0.0070 | 0.0102 | 0.0151 | 0.0200 | 86% |
| Ba–Br | 3.185 | 1 | 0.0029 | 0.0043 | 0.0075 | 0.0110 | 0.0163 | 0.0216 | 88% |
| Ba–Br | 3.186 | 1 | 0.0029 | 0.0044 | 0.0077 | 0.0112 | 0.0166 | 0.0220 | 89% |
| Ba–Br | 3.190 | 1 | 0.0029 | 0.0044 | 0.0076 | 0.0110 | 0.0164 | 0.0217 | 82% |
| Ba–Br | 3.190 | 1 | 0.0029 | 0.0045 | 0.0079 | 0.0115 | 0.0171 | 0.0226 | 89% |
| Ba–Br | 3.196 | 1 | 0.0030 | 0.0046 | 0.0081 | 0.0119 | 0.0176 | 0.0233 | 83% |
| Ba–Br | 3.200 | 1 | 0.0030 | 0.0046 | 0.0081 | 0.0119 | 0.0176 | 0.0233 | 82% |
| Ba–Br | 3.201 | 1 | 0.0029 | 0.0045 | 0.0078 | 0.0114 | 0.0169 | 0.0225 | 79% |
| Ba–Br | 3.203 | 1 | 0.0029 | 0.0045 | 0.0079 | 0.0115 | 0.0170 | 0.0225 | 79% |
| Ba–Br | 3.206 | 1 | 0.0030 | 0.0047 | 0.0082 | 0.0119 | 0.0177 | 0.0235 | 84% |
| Ba–Br | 3.208 | 1 | 0.0030 | 0.0047 | 0.0083 | 0.0122 | 0.0180 | 0.0239 | 81% |
| Ba–Br | 3.209 | 1 | 0.0030 | 0.0046 | 0.0081 | 0.0118 | 0.0175 | 0.0232 | 79% |
| Ba–Br | 3.210 | 1 | 0.0029 | 0.0046 | 0.0080 | 0.0117 | 0.0174 | 0.0231 | 78% |
| Ba–Br | 3.210 | 1 | 0.0029 | 0.0046 | 0.0080 | 0.0117 | 0.0173 | 0.0229 | 77% |
| Ba–Br | 3.213 | 1 | 0.0031 | 0.0049 | 0.0086 | 0.0126 | 0.0187 | 0.0248 | 82% |
| Ba–Br | 3.213 | 1 | 0.0030 | 0.0048 | 0.0085 | 0.0124 | 0.0184 | 0.0244 | 85% |
| Ba–Br | 3.218 | 1 | 0.0031 | 0.0049 | 0.0086 | 0.0126 | 0.0186 | 0.0247 | 80% |
| Ba–Br | 3.224 | 1 | 0.0031 | 0.0049 | 0.0087 | 0.0127 | 0.0188 | 0.0250 | 79% |
| Ba–Br | 3.231 | 1 | 0.0032 | 0.0052 | 0.0092 | 0.0134 | 0.0200 | 0.0265 | 82% |
| Ba–Br | 3.234 | 1 | 0.0032 | 0.0053 | 0.0094 | 0.0138 | 0.0205 | 0.0272 | 86% |
| Ba–Br | 3.243 | 1 | 0.0032 | 0.0053 | 0.0094 | 0.0137 | 0.0204 | 0.0271 | 85% |
| Ba–Br | 3.245 | 1 | 0.0033 | 0.0055 | 0.0099 | 0.0145 | 0.0216 | 0.0287 | 88% |
| Ba–Br | 3.257 | 1 | 0.0034 | 0.0058 | 0.0104 | 0.0153 | 0.0227 | 0.0301 | 80% |
| Ba–Br | 3.272 | 1 | 0.0035 | 0.0061 | 0.0110 | 0.0161 | 0.0240 | 0.0318 | 80% |
| Ba–Br | 3.638 | 1 | 0.0063 | 0.0185 | 0.0357 | 0.0533 | 0.0797 | 0.1062 | 49% |
| Ba–Br | 3.681 | 1 | 0.0082 | 0.0275 | 0.0539 | 0.0805 | 0.1205 | 0.1606 | 42% |
| Ba–Br | 3.681 | 1 | 0.0074 | 0.0238 | 0.0464 | 0.0693 | 0.1037 | 0.1382 | 39% |

Where a shell is narrow, a measurement sees its thermal σ² and the static variance of its lengths added together. By kind, and split at any gap of over 0.2 Å, these are:

| Pair | Contacts in the primitive cell | Mean length (Å) | Static variance (Å²) | Thermal σ² at 20 K (Å²) | At 300 K | Range of lengths (Å) | Range of σ² at 300 K |
| --- | --- | --- | --- | --- | --- | --- | --- |
| Ge–Br | 24 | 2.269 | 0.0001 | 0.0014 | 0.0022 | 2.256 to 2.293 | 0.0021 to 0.0025 |
| Ba–Br from 3.17 Å | 24 | 3.213 | 0.0006 | 0.0030 | 0.0124 | 3.167 to 3.272 | 0.0102 to 0.0161 |
| Ba–Br from 3.64 Å | 3 | 3.667 | 0.0004 | 0.0073 | 0.0677 | 3.638 to 3.681 | 0.0533 to 0.0805 |

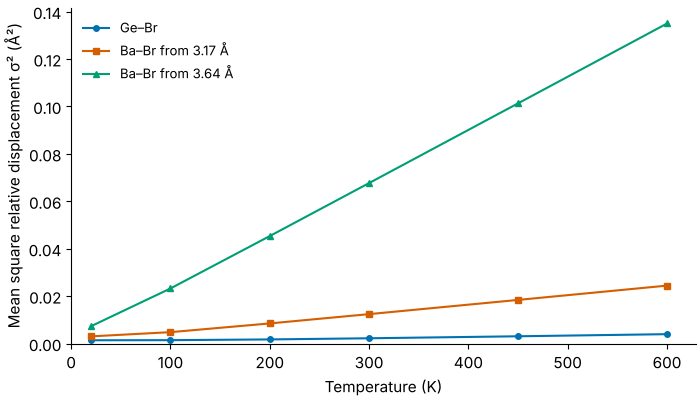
The mean σ² of each kind of near contact in S4. A stiff bond has a small value that rises slowly.

#### Pair distribution

Every pair within 13.5 Å adds a Gaussian of variance σ² at its distance. With ρᵢⱼ(r) the pairs of two elements per Å and per atom, each counted from both of its atoms, ρ the atoms per Å³ and w an element's weight, G(r) = Σ wᵢ·wⱼ·ρᵢⱼ(r)/(⟨w⟩²·r) − 4πr·ρ. Here ρ = 1/36.757. For X-rays w is taken as the atomic number, and for neutrons it is the natural element's scattering length in pymatgen's table. At 300 K, in 1/Å²:

| r (Å) | X-rays | neutrons |
| --- | --- | --- |
| 1.20 | −0.41 | −0.41 |
| 1.30 | −0.44 | −0.44 |
| 1.40 | −0.48 | −0.48 |
| 1.50 | −0.51 | −0.51 |
| 1.60 | −0.55 | −0.55 |
| 1.70 | −0.58 | −0.58 |
| 1.80 | −0.62 | −0.62 |
| 1.90 | −0.65 | −0.65 |
| 2.00 | −0.68 | −0.68 |
| 2.10 | −0.71 | −0.71 |
| 2.20 | 0.54 | 1.09 |
| 2.30 | 2.00 | 3.18 |
| 2.40 | −0.73 | −0.70 |
| 2.50 | −0.85 | −0.85 |
| 2.60 | −0.89 | −0.89 |
| 2.70 | −0.92 | −0.92 |
| 2.80 | −0.95 | −0.95 |
| 2.90 | −0.94 | −0.96 |
| 3.00 | −0.67 | −0.84 |
| 3.10 | 0.18 | −0.40 |
| 3.20 | 0.89 | −0.02 |
| 3.30 | 0.46 | −0.18 |
| 3.40 | −0.20 | −0.40 |
| 3.50 | −0.10 | −0.10 |
| 3.60 | 0.76 | 0.88 |
| 3.70 | 1.51 | 1.70 |
| 3.80 | 1.21 | 1.40 |
| 3.90 | 0.61 | 0.78 |
| 4.00 | 0.36 | 0.53 |
| 4.10 | 0.18 | 0.35 |
| 4.20 | −0.05 | 0.11 |
| 4.30 | −0.27 | −0.12 |
| 4.40 | −0.40 | −0.26 |
| 4.50 | −0.44 | −0.30 |
| 4.60 | −0.40 | −0.29 |
| 4.70 | −0.25 | −0.27 |
| 4.80 | 0.00 | −0.23 |
| 4.90 | 0.20 | −0.20 |
| 5.00 | 0.18 | −0.20 |
| 5.10 | −0.02 | −0.24 |
| 5.20 | −0.21 | −0.25 |
| 5.30 | −0.27 | −0.23 |
| 5.40 | −0.23 | −0.16 |
| 5.50 | −0.14 | −0.04 |
| 5.60 | −0.04 | 0.07 |
| 5.70 | 0.02 | 0.14 |
| 5.80 | 0.02 | 0.12 |
| 5.90 | −0.01 | 0.05 |
| 6.00 | −0.06 | −0.04 |
| 6.10 | −0.09 | −0.09 |
| 6.20 | −0.09 | −0.08 |
| 6.30 | −0.08 | −0.05 |
| 6.40 | −0.11 | −0.05 |
| 6.50 | −0.16 | −0.07 |
| 6.60 | −0.17 | −0.06 |
| 6.70 | −0.12 | 0.01 |
| 6.80 | −0.02 | 0.14 |
| 6.90 | 0.12 | 0.29 |
| 7.00 | 0.29 | 0.46 |
| 7.10 | 0.46 | 0.62 |
| 7.20 | 0.60 | 0.73 |
| 7.30 | 0.67 | 0.74 |
| 7.40 | 0.63 | 0.65 |
| 7.50 | 0.51 | 0.46 |
| 7.60 | 0.35 | 0.25 |
| 7.70 | 0.19 | 0.04 |
| 7.80 | 0.04 | −0.12 |
| 7.90 | −0.12 | −0.25 |
| 8.00 | −0.25 | −0.35 |

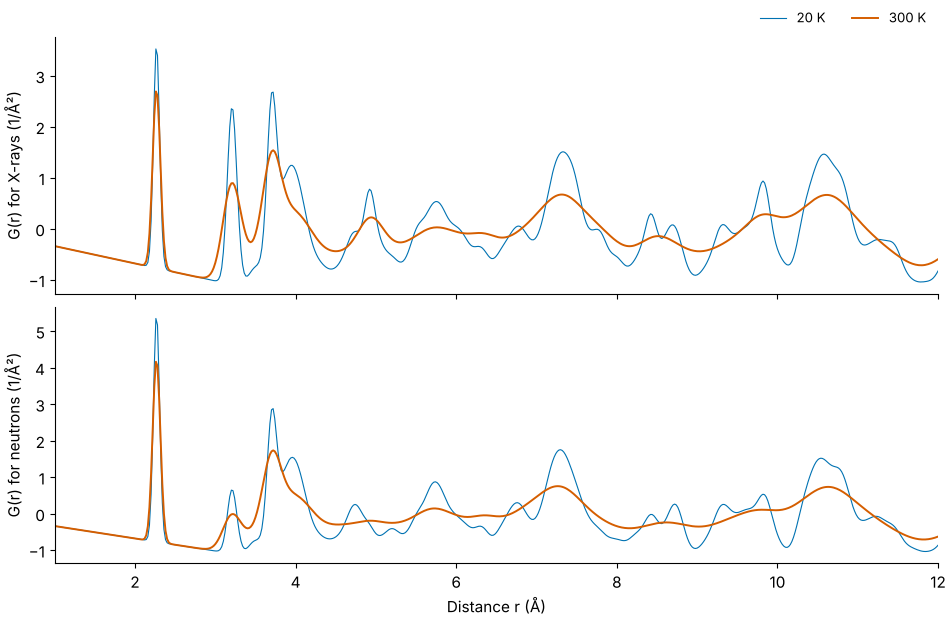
The reduced pair distribution function of S4 at 20 and 300 K, weighted for X-rays and for neutrons. The peaks' widths come from harmonic vibration alone, with no instrument's blur.

#### Kinetic energies and isotopes

An atom's kinetic energy K is half of its share of every mode's energy, and its mean force constant is its mass times its mean square angular frequency. K exceeds the classical 3kT/2 by an amount that, when hot, goes as the force constant over the mass, so among one element's sites the stiffest draws the heavy isotopes most. Modes too soft to count elsewhere are given their classical energy here. For a nominal isotope one unit heavier than the element's mean mass m, whether or not it has one, ln β = (K/kT − 3/2)/(m + 1), to first order in the mass. For the first site below at 300 K that is (43.860/25.852 − 1.5)/(72.63 + 1) = 2.67×10⁻³. Between two phases at equilibrium the difference of their 1000 ln β is the vibrational part of the fractionation, per thousand. In the heaviest elements the nucleus's size matters more.

| Element | Atoms | Nearest neighbour (Å) | K at 20 K (meV) | K at 300 K | K at 600 K | Force constant (N/m) | 1000 ln β at 300 K | At 600 K |
| --- | --- | --- | --- | --- | --- | --- | --- | --- |
| Ge | 1 | 2.266 | 21.764 | 43.860 | 80.174 | 305 | 2.67 | 0.69 |
| Ge | 1 | 2.260 | 21.844 | 43.885 | 80.187 | 306 | 2.68 | 0.69 |
| Ge | 1 | 2.262 | 21.779 | 43.860 | 80.174 | 305 | 2.67 | 0.69 |
| Ge | 1 | 2.256 | 21.769 | 43.855 | 80.171 | 304 | 2.67 | 0.69 |
| Ge | 1 | 2.267 | 21.712 | 43.840 | 80.163 | 303 | 2.66 | 0.68 |
| Ge | 1 | 2.266 | 21.739 | 43.849 | 80.168 | 304 | 2.66 | 0.69 |
| Br | 1 | 2.274 | 9.583 | 40.139 | 78.251 | 89 | 0.65 | 0.17 |
| Br | 1 | 2.264 | 9.975 | 40.230 | 78.298 | 95 | 0.69 | 0.18 |
| Br | 1 | 2.260 | 9.794 | 40.207 | 78.287 | 93 | 0.68 | 0.17 |
| Br | 1 | 2.268 | 9.945 | 40.193 | 78.279 | 92 | 0.68 | 0.17 |
| Br | 1 | 2.293 | 10.106 | 40.155 | 78.257 | 89 | 0.66 | 0.17 |
| Br | 1 | 3.201 | 8.532 | 39.452 | 77.894 | 43 | 0.32 | 0.08 |
| Br | 1 | 3.185 | 8.645 | 39.476 | 77.906 | 44 | 0.33 | 0.08 |
| Br | 1 | 2.263 | 9.980 | 40.230 | 78.298 | 95 | 0.69 | 0.18 |
| Br | 1 | 3.190 | 8.670 | 39.476 | 77.906 | 44 | 0.33 | 0.08 |
| Br | 1 | 2.269 | 9.984 | 40.220 | 78.293 | 94 | 0.69 | 0.18 |
| Br | 1 | 2.289 | 10.021 | 40.160 | 78.260 | 90 | 0.66 | 0.17 |
| Br | 1 | 2.265 | 9.914 | 40.208 | 78.286 | 93 | 0.68 | 0.17 |
| Br | 1 | 2.287 | 10.087 | 40.177 | 78.269 | 91 | 0.67 | 0.17 |
| Br | 1 | 2.267 | 9.879 | 40.204 | 78.284 | 93 | 0.68 | 0.17 |
| Br | 1 | 2.266 | 9.886 | 40.207 | 78.286 | 93 | 0.68 | 0.17 |
| Br | 1 | 2.262 | 9.922 | 40.225 | 78.296 | 94 | 0.69 | 0.18 |
| Br | 1 | 3.190 | 8.509 | 39.454 | 77.895 | 43 | 0.32 | 0.08 |
| Br | 1 | 3.167 | 8.620 | 39.473 | 77.905 | 44 | 0.33 | 0.08 |
| Br | 1 | 3.203 | 8.157 | 39.393 | 77.864 | 39 | 0.29 | 0.07 |
| Br | 1 | 3.210 | 8.527 | 39.452 | 77.894 | 43 | 0.32 | 0.08 |
| Br | 1 | 2.268 | 9.960 | 40.206 | 78.285 | 93 | 0.68 | 0.17 |
| Br | 1 | 2.268 | 10.130 | 40.216 | 78.290 | 94 | 0.69 | 0.18 |
| Br | 1 | 2.267 | 10.106 | 40.217 | 78.291 | 94 | 0.69 | 0.18 |
| Br | 1 | 2.266 | 10.002 | 40.218 | 78.292 | 94 | 0.69 | 0.18 |
| Br | 1 | 2.272 | 9.688 | 40.170 | 78.267 | 91 | 0.67 | 0.17 |
| Br | 1 | 2.268 | 10.102 | 40.210 | 78.287 | 93 | 0.68 | 0.17 |
| Br | 1 | 2.274 | 9.658 | 40.155 | 78.259 | 90 | 0.66 | 0.17 |
| Br | 1 | 2.268 | 10.160 | 40.218 | 78.291 | 94 | 0.69 | 0.18 |
| Br | 1 | 2.263 | 9.926 | 40.217 | 78.291 | 94 | 0.69 | 0.18 |
| Br | 1 | 3.186 | 8.558 | 39.463 | 77.900 | 44 | 0.33 | 0.08 |
| Br | 1 | 2.256 | 10.236 | 40.265 | 78.316 | 97 | 0.71 | 0.18 |
| Br | 1 | 2.262 | 10.034 | 40.225 | 78.295 | 94 | 0.69 | 0.18 |
| Ba | 1 | 3.196 | 7.958 | 39.423 | 77.880 | 71 | 0.18 | 0.05 |
| Ba | 1 | 3.203 | 7.974 | 39.421 | 77.879 | 70 | 0.18 | 0.05 |
| Ba | 1 | 3.190 | 7.930 | 39.422 | 77.879 | 70 | 0.18 | 0.05 |
| Ba | 1 | 3.167 | 7.956 | 39.439 | 77.888 | 72 | 0.18 | 0.05 |

### Limits

As a test, six supercells were drawn from the harmonic phonons' own distribution of displacements, with zero-point motion. This is the rms force that the harmonic constants miss in them, as a share of the whole, at the first of 100, 300 and 600 K where it passes 40%. The test's supercell is smaller than the phonons', and has harmonic constants of its own. A large share need not shift an element's mean frequency much.

| T (K) | All atoms of S4 | Ge | Br | Ba |
| --- | --- | --- | --- | --- |
| 300 | 43% | 32% | 49% | 36% |

The motion is harmonic, so the peaks are symmetric. These values have no error bar of their own. In S4 43% of the rms force at 300 K isn't harmonic, so its values at that temperature and above are rough. No separate long-range electric term is added to the phonons, so the splitting of longitudinal from transverse optical modes is missing at Γ and rough near it.

## Optical properties of Ba2Ge3Br16 in polymorph S4

It is one ordered structure, in space group P1.

#### Set-up

The cell has 42 atoms, and these vectors in Å, which fix the axes x, y and z and all fractional coordinates: a₁ = (8.4280, 0.0038, -0.0106); a₂ = (0.0616, 9.8806, -0.0056); a₃ = (2.4923, 2.6071, 18.6759). The ground state is that of r²SCAN+rVV10 in VASP, at 600 eV on a 2×2×1 mesh, with 348 valence electrons.

```
       N       E                     dE             d eps       ncg     rms          rms(c)
DAV:   1    -0.657054438723E+03   -0.65705E+03   -0.78576E+00  2128   0.129E+01    0.174E+00
DAV:   2    -0.657049025251E+03    0.54135E-02   -0.89032E-01  2744   0.517E+00    0.152E+00
DAV:   3    -0.657041952416E+03    0.70728E-02   -0.10485E-01  2856   0.129E+00    0.106E+00
DAV:   4    -0.657030737124E+03    0.11215E-01   -0.30757E-02  2632   0.844E-01    0.515E-01
DAV:   5    -0.657029308608E+03    0.14285E-02   -0.14563E-02  2720   0.367E-01    0.150E-01
DAV:   6    -0.657028681507E+03    0.62710E-03   -0.31074E-03  2944   0.197E-01    0.493E-02
DAV:   7    -0.657028700360E+03   -0.18853E-04   -0.10493E-03  2424   0.836E-02    0.434E-02
DAV:   8    -0.657028607134E+03    0.93225E-04   -0.97516E-05  1936   0.396E-02    0.277E-02
DAV:   9    -0.657028601778E+03    0.53562E-05   -0.11011E-04  1904   0.315E-02
   1 F= -.65702860E+03 E0= -.65702860E+03  d E =-.134733E-27
```

Its density was then held while many empty bands were found on other meshes. ε₂ is the sum of the squared dipoles of all the vertical transitions at each energy, integrated by tetrahedra, and ε₁ follows from it by the Kramers–Kronig relation. This treats electrons and holes as independent, so it has no excitons, no local fields and no transitions that need a phonon. These are the optical run's main settings.

```
ENCUT = 600
NBANDS = 598
ISMEAR = -5
SIGMA = 0.03
METAGGA = R2SCAN
LUSE_VDW = True
BPARAM = 11.95
CPARAM = 0.0093
ICHARG = 11
LOPTICS = True
OMEGAMAX = 120
NEDOS = 12001
CSHIFT = 1e-06
```

#### Convergence

On the 2×2×2 mesh VASP's real part begins with the static tensor:

```
  frequency dependent      REAL DIELECTRIC FUNCTION (independent particle, no local field effects) density-density
     E(ev)        X           Y           Z          XY          YZ          ZX
    0.000000    3.533147    3.496415    3.496064    0.003806   -0.016415   -0.004719
```

On the 3×2×2 mesh VASP's real part begins with the static tensor:

```
  frequency dependent      REAL DIELECTRIC FUNCTION (independent particle, no local field effects) density-density
     E(ev)        X           Y           Z          XY          YZ          ZX
    0.000000    3.539132    3.515221    3.503439    0.003388   -0.012749   -0.005127
```

| Mesh | Distinct points | Bands | Complete to (eV) | Least direct gap (eV) | ε₁(0) along x | Along y | Along z | Mean |
| --- | --- | --- | --- | --- | --- | --- | --- | --- |
| 2×2×2 | 8 | 608 | 24.38 | 2.956 | 3.533 | 3.496 | 3.496 | 3.509 |
| 3×2×2 | 8 | 608 | 24.43 | 2.956 | 3.539 | 3.515 | 3.503 | 3.519 |

A run is complete up to its top band's lowest level, measured from the valence top. VASP rounds the number of bands up to suit its processors, so two meshes can have unlike numbers. The finer mesh is the one used from here on. As a check, the static limit was also summed directly from the dipoles at the mesh's points, as ε = 1 + (8π e²/V) Σ w r²/ΔE, where r² is the squared dipole as a mean over x, y and z, with e² = 14.400 eV Å, V = 1555.59 Å³ and w each point's weight with its spins. That gives 3.505, against 3.519 from VASP. Up to 22 eV, where both runs are complete, this sum is 3.481 on the coarser mesh and 3.478 on the finer. The table shows how this sum and the oscillator strengths build up with the transitions' energy.

| Up to (eV) | ε₁(0) so far | Electrons' worth of strength |
| --- | --- | --- |
| 3 | 1.003 | 0.03 |
| 4 | 1.189 | 2.78 |
| 5 | 1.326 | 5.78 |
| 6 | 1.384 | 7.92 |
| 7 | 1.883 | 32.46 |
| 8 | 2.250 | 55.45 |
| 9 | 2.424 | 69.53 |
| 10 | 2.699 | 97.70 |
| 12 | 3.025 | 141.05 |
| 14 | 3.215 | 176.98 |
| 16 | 3.307 | 199.95 |
| 18 | 3.397 | 229.50 |
| 20 | 3.453 | 251.84 |
| 22 | 3.478 | 264.30 |
| 24 | 3.491 | 272.16 |
| 26 | 3.498 | 276.78 |
| 28 | 3.500 | 278.38 |
| 30 | 3.501 | 279.21 |
| all | 3.505 | 284.57 |

A complete set of bands would give about the cell's 348 electrons, so 63 are missing, all in transitions above 24.43 eV. One electron's strength at the energy ΔE adds (4π e² ħ²/mV)/ΔE² = 0.89 eV²/ΔE² to the static permittivity. So the permittivity here is too low, by at most 63 × 0.89/24.43² = 0.09, and by less as far as those transitions lie higher.

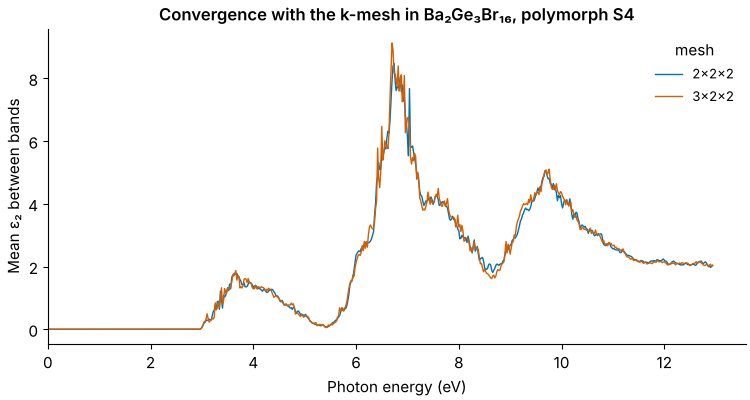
The mean ε₂ of transitions between bands on each k-mesh, as calculated, with no shift and no further smoothing.

#### The gap

The band edges were sought on the finer mesh and in a further run at the held density, at Γ and at the band edges' own points. These are VASP's levels in eV round the gap, where the edges and the least direct gap lie.

```
 k-point     7 :       0.0000    0.5000    0.5000
  band No.  band energies     occupation
    173      -1.2346      2.00000
    174      -1.1949      2.00000
    175       1.8423      0.00000
    176       1.8780      0.00000
 k-point     1 :       0.0000    0.0000    0.0000
  band No.  band energies     occupation
    173      -1.3049      2.00000
    174      -1.2134      2.00000
    175       1.7429      0.00000
    176       1.8468      0.00000
```

So r²SCAN+rVV10 has the valence top at (0, 0.5, 0.5) and the conduction bottom at Γ, and its gap is 1.7429 − (-1.1949) = 2.938 eV. The least direct gap is 2.956 eV, at Γ.

A semilocal functional tends to make gaps too narrow, so the levels were calculated again in the hybrid HSE06. A gap needs fewer k-points than a spectrum does. It was run at 500 eV on a 2×2×1 mesh, with the band edges' own points added at no weight where the mesh lacks them. r²SCAN was run first with the same settings and no rVV10, to give the starting orbitals and a gap to compare with.

```
 k-point     3 :       0.0000    0.5000    0.0000
  band No.  band energies     occupation
    173      -1.2181      2.00000
    174      -1.1842      2.00000
    175       1.8601      0.00000
    176       1.8904      0.00000
 k-point     1 :       0.0000    0.0000    0.0000
  band No.  band energies     occupation
    173      -1.2933      2.00000
    174      -1.2022      2.00000
    175       1.7662      0.00000
    176       1.8633      0.00000
```

Its gap is 1.7662 − (-1.1842) = 2.950 eV, and its least direct gap among these few points 2.968 eV. The hybrid then took these settings and cycles.

```
ENCUT = 500
NBANDS = 192
GGA = PE
LHFCALC = True
HFSCREEN = 0.20787
PRECFOCK = Fast
```

```
       N       E                     dE             d eps       ncg     rms          rms(c)
DAV:   1    -0.168663408635E+03   -0.16866E+03   -0.71509E+00  2480   0.133E+01    0.330E+00
DAV:   2    -0.168732176390E+03   -0.68768E-01   -0.46729E-01  2800   0.273E+00    0.202E+00
DAV:   3    -0.168734628589E+03   -0.24522E-02   -0.40066E-02  3552   0.104E+00    0.164E+00
DAV:   4    -0.168734390706E+03    0.23788E-03   -0.43536E-03  2192   0.274E-01    0.124E+00
DAV:   5    -0.168734446659E+03   -0.55953E-04   -0.11410E-03  1264   0.172E-01    0.927E-01
DAV:   6    -0.168734574123E+03   -0.12746E-03   -0.69827E-04  1200   0.183E-01    0.693E-01
DAV:   7    -0.168734711150E+03   -0.13703E-03   -0.66513E-04  1200   0.169E-01
   1 F= -.16873471E+03 E0= -.16873471E+03  d E =-.351795E-26
```

These are its levels at every point that was run.

```
 k-point     1 :       0.0000    0.0000    0.0000
  band No.  band energies     occupation
    173      -1.7556      2.00000
    174      -1.6530      2.00000
    175       2.1081      0.00000
    176       2.2401      0.00000
 k-point     2 :       0.5000    0.0000    0.0000
  band No.  band energies     occupation
    173      -1.7204      2.00000
    174      -1.7022      2.00000
    175       2.3111      0.00000
    176       2.3841      0.00000
 k-point     3 :       0.0000    0.5000    0.0000
  band No.  band energies     occupation
    173      -1.6723      2.00000
    174      -1.6408      2.00000
    175       2.2325      0.00000
    176       2.2685      0.00000
 k-point     4 :       0.5000    0.5000    0.0000
  band No.  band energies     occupation
    173      -1.6907      2.00000
    174      -1.6770      2.00000
    175       2.3157      0.00000
    176       2.3990      0.00000
 k-point     5 :       0.0000    0.3333    0.0000
  band No.  band energies     occupation
    173      -1.6839      2.00000
    174      -1.6446      2.00000
    175       2.2151      0.00000
    176       2.2518      0.00000
```

The valence top lies at (0, 0.5, 0) and the conduction bottom at Γ, so the gap is 2.1081 − (-1.6408) = 3.749 eV. Among these points the least direct gap is 3.761 eV, at Γ. At the same settings the hybrid thus changes the gap by +0.798 eV. Those settings, with no rVV10, a lower cutoff and fewer points, take the gap from r²SCAN+rVV10's 2.938 to 2.950 eV, which no error bar here covers. Against the gap of the spectrum's own bands, HSE06's lies 3.7489 − 2.9378 = 0.8111 eV higher. Moving all their empty levels up by that puts their least direct gap at 2.956 + 0.811 = 3.77 eV.

For an error bar both were run again on a 1×1×1 mesh. First r²SCAN, then HSE06:

```
 k-point     2 :       0.0000    0.3333    0.0000
  band No.  band energies     occupation
    173      -1.2497      2.00000
    174      -1.2037      2.00000
    175       1.8766      0.00000
    176       1.9039      0.00000
 k-point     1 :       0.0000    0.0000    0.0000
  band No.  band energies     occupation
    173      -1.3149      2.00000
    174      -1.2142      2.00000
    175       1.7923      0.00000
    176       1.8910      0.00000
```

```
 k-point     1 :       0.0000    0.0000    0.0000
  band No.  band energies     occupation
    173      -1.7857      2.00000
    174      -1.6666      2.00000
    175       2.1475      0.00000
    176       2.2798      0.00000
```

Here the gaps are 1.7923 − (-1.2037) = 2.996 eV and 2.1475 − (-1.6666) = 3.814 eV, so the hybrid's change is +0.818 eV. HSE06's gaps on the two meshes differ by |3.7489 − 3.8141| = 0.0652 eV.

Heavy atoms' orbitals make up part of the band edges, so r²SCAN was also run with spinors and spin–orbit coupling, self-consistently on a 2×2×1 mesh with the band edges' own points added. Without the coupling it gave edges that are already printed above. These are the edges with it, where each level holds one electron.

```
 k-point     1 :       0.0000    0.0000    0.0000
  band No.  band energies     occupation
    345      -1.1904      1.00000
    346      -1.1904      1.00000
    347      -1.0987      1.00000
    348      -1.0987      1.00000
    349       1.7752      0.00000
    350       1.7752      0.00000
    351       1.8749      0.00000
    352       1.8749      0.00000
```

The gap goes from 1.7662 − (-1.1842) = 2.950 eV to 1.7752 − (-1.0987) = 2.874 eV, a change of -0.077 eV. Added to HSE06's gap, that gives 3.67 eV. The spectrum below leaves the coupling out.

#### Which transitions are allowed

A transition's oscillator strength along an axis is f = ΔE |r|² / (ħ²/2m), with r the dipole between its two states, read from VASP's file WAVEDER. It is added up over degenerate levels, for one spin. ħ²/2m is 3.810 eV Å². Here and below, physical constants are CODATA's. V1 is the highest filled band and C1 the lowest empty one. Here a transition counts as allowed if f reaches 0.05 along some axis, as forbidden if it stays under 0.001, and as weak in between. These are the lowest at the points of the further run, among those from at most the 11 highest filled bands to at most the 7 lowest empty ones, with r²SCAN+rVV10's own energies.

At Γ:

| ΔE (eV) | From | To | r² along x, y, z (Å²) | f along x | f along y | f along z | Kind |
| --- | --- | --- | --- | --- | --- | --- | --- |
| 2.956 | V1 (Br p 98%) | C1 (Br p 55% and Ge s 34%) | 0.0075, 0.0024, 0.5882 | 0.0058 | 0.0019 | 0.4564 | allowed |
| 3.048 | V2 (Br p 97%) | C1 (Br p 55% and Ge s 34%) | 0.0059, 0.0162, 0.0554 | 0.0047 | 0.0129 | 0.0443 | weak |
| 3.060 | V1 (Br p 98%) | C2 (Br p 57% and Ge s 35%) | 0.0008, 0.0002, 0.0079 | 0.0007 | 0.0002 | 0.0063 | weak |
| 3.094 | V3 (Br p 97%) | C1 (Br p 55% and Ge s 34%) | 0.0285, 0.0308, 0.0038 | 0.0232 | 0.0250 | 0.0031 | weak |
| 3.152 | V2 (Br p 97%) | C2 (Br p 57% and Ge s 35%) | 0.0008, 0.0010, 0.0003 | 0.0006 | 0.0008 | 0.0003 | forbidden |
| 3.152 | V4 (Br p 97%) | C1 (Br p 55% and Ge s 34%) | 0.1879, 0.0008, 0.0158 | 0.1555 | 0.0006 | 0.0131 | allowed |
| 3.168 | V1 (Br p 98%) | C3 (Br p 57% and Ge s 35%) | 0.0051, 0.0041, 0.0089 | 0.0042 | 0.0034 | 0.0074 | weak |
| 3.169 | V5 (Br p 97%) | C1 (Br p 55% and Ge s 34%) | 0.1384, 0.0026, 0.0057 | 0.1151 | 0.0021 | 0.0048 | allowed |
| 3.198 | V3 (Br p 97%) | C2 (Br p 57% and Ge s 35%) | 0.0004, 0.0001, 0.0046 | 0.0003 | 0.0001 | 0.0039 | weak |
| 3.213 | V6 (Br p 97%) | C1 (Br p 55% and Ge s 34%) | 0.0118, 0.0003, 0.0183 | 0.0100 | 0.0002 | 0.0154 | weak |
| 3.230 | V1 (Br p 98%) | C4 (Br p 58% and Ge s 34%) | 0.0001, 0.0006, 0.0005 | 0.0001 | 0.0005 | 0.0004 | forbidden |
| 3.231 | V7 (Br p 97%) | C1 (Br p 55% and Ge s 34%) | 0.0479, 0.0059, 0.0018 | 0.0407 | 0.0050 | 0.0015 | weak |

At (0, 0.333, 0):

| ΔE (eV) | From | To | r² along x, y, z (Å²) | f along x | f along y | f along z | Kind |
| --- | --- | --- | --- | --- | --- | --- | --- |
| 3.034 | V1 (Br p 98%) | C1 (Br p 56% and Ge s 35%) | 0.0022, 0.0038, 0.1172 | 0.0017 | 0.0030 | 0.0933 | allowed |
| 3.060 | V1 (Br p 98%) | C2 (Br p 56% and Ge s 35%) | 0.0025, 0.0066, 0.0523 | 0.0020 | 0.0053 | 0.0420 | weak |
| 3.072 | V2 (Br p 98%) | C1 (Br p 56% and Ge s 35%) | 0.0006, 0.0003, 0.0489 | 0.0005 | 0.0003 | 0.0395 | weak |
| 3.098 | V2 (Br p 98%) | C2 (Br p 56% and Ge s 35%) | 0.0034, 0.0058, 0.0258 | 0.0028 | 0.0047 | 0.0210 | weak |
| 3.171 | V1 (Br p 98%) | C3 (Br p 58% and Ge s 34%) | 0.0017, 0.0016, 0.0068 | 0.0014 | 0.0013 | 0.0057 | weak |
| 3.209 | V2 (Br p 98%) | C3 (Br p 58% and Ge s 34%) | 0.0003, 0.0022, 0.0448 | 0.0002 | 0.0019 | 0.0377 | weak |
| 3.211 | V1 (Br p 98%) | C4 (Br p 58% and Ge s 34%) | 0.0033, 0.0007, 0.0368 | 0.0028 | 0.0006 | 0.0310 | weak |
| 3.211 | V3 (Br p 97%) | C1 (Br p 56% and Ge s 35%) | 0.0288, 0.0021, 0.0105 | 0.0242 | 0.0018 | 0.0088 | weak |
| 3.237 | V3 (Br p 97%) | C2 (Br p 56% and Ge s 35%) | 0.0066, 0.0004, 0.0164 | 0.0056 | 0.0003 | 0.0140 | weak |
| 3.246 | V4 (Br p 97%) | C1 (Br p 56% and Ge s 35%) | 0.0489, 0.0008, 0.0035 | 0.0417 | 0.0007 | 0.0030 | weak |
| 3.249 | V2 (Br p 98%) | C4 (Br p 58% and Ge s 34%) | 0.0068, 0.0039, 0.0882 | 0.0058 | 0.0033 | 0.0752 | allowed |
| 3.272 | V4 (Br p 97%) | C2 (Br p 56% and Ge s 35%) | 0.0491, 0.0001, 0.0012 | 0.0421 | 0.0001 | 0.0010 | weak |

The lowest transition, at Γ, goes from Br p 98% to Br p 55% and Ge s 34%. It is allowed, with f = 0.456 along z.

#### The spectrum

These are rows of VASP's imaginary part, every 0.1 eV and then every 0.5, on the 3×2×2 mesh, from just under the gap, before any shift.

```
  frequency dependent IMAGINARY DIELECTRIC FUNCTION (independent particle, no local field effects) density-density
     E(ev)      X         Y         Z        XY        YZ        ZX
    2.700000    0.000000    0.000000    0.000000    0.000000    0.000000    0.000000
    2.800000    0.000000    0.000000    0.000000    0.000000    0.000000    0.000000
    2.900000    0.000000    0.000000    0.000000    0.000000    0.000000    0.000000
    3.000000    0.023963    0.003367    0.158190   -0.002415   -0.014855    0.021516
    3.100000    0.433705    0.048560    0.532910    0.000424   -0.037320    0.111064
    3.200000    0.558983    0.062557    0.408055   -0.024154   -0.014933    0.182962
    3.300000    0.982430    0.111864    0.912400    0.079862    0.082877    0.083588
    3.400000    1.110213    0.252622    0.968123    0.078823   -0.061548    0.129668
    3.500000    1.821888    0.685581    1.610573   -0.065265   -0.240122    0.026577
    3.600000    1.775413    1.214971    1.757506    0.093022   -0.124094    0.171404
    3.700000    1.719026    2.562925    1.853023    0.310944    0.120479    0.059093
    3.800000    1.402199    1.560879    1.220210    0.067865   -0.243511    0.086909
    3.900000    1.686773    2.017128    1.586870   -0.181853   -0.091226    0.030607
    4.000000    1.294317    1.149818    1.398747   -0.065092   -0.172530    0.056182
    4.100000    1.716190    1.195300    1.581429    0.045473   -0.075079    0.093139
    4.200000    1.200654    1.482952    1.407689   -0.093407   -0.157614    0.052229
    4.300000    1.370747    1.313074    1.318421    0.004036   -0.016003   -0.037281
    4.400000    1.022912    1.119695    0.914478   -0.059188   -0.145967   -0.117040
    4.500000    0.967097    1.191250    0.832372    0.021660    0.041537   -0.088609
    4.600000    0.733250    0.951229    0.630037    0.026085    0.002299    0.004906
    4.700000    0.744744    0.776145    0.822774   -0.003883    0.085883    0.010799
    4.800000    0.588012    0.690699    0.871239   -0.070802    0.117430    0.014565
    4.900000    0.438769    0.393469    0.487960    0.032858   -0.053801   -0.057576
    5.000000    0.449794    0.334240    0.412074   -0.046639    0.014277   -0.070219
    5.100000    0.202628    0.170522    0.351688   -0.003417    0.070829   -0.018027
    5.200000    0.110090    0.086998    0.292316   -0.014764    0.002388   -0.012720
    5.300000    0.260966    0.154688    0.237734    0.025864    0.049974    0.060168
    5.400000    0.107231    0.023935    0.027597    0.003597   -0.010612   -0.019533
    5.500000    0.047439    0.121007    0.132880    0.009725   -0.041643   -0.023215
    5.600000    0.199260    0.263317    0.276330   -0.047864    0.033849    0.078368
    5.700000    0.457474    0.552791    0.552846   -0.035604   -0.106279    0.177318
    5.800000    0.658364    0.680135    1.054772   -0.028342   -0.109640    0.022532
    5.900000    1.553216    1.627948    1.524162    0.055130    0.020417    0.076320
    6.000000    2.469267    1.907335    1.721423    0.057044   -0.209780   -0.008125
    6.100000    2.569490    2.332437    2.344754   -0.036834    0.078474   -0.321186
    6.200000    2.844804    3.072201    2.850250   -0.067347   -0.231522   -0.256054
    6.300000    2.917607    3.275434    3.396614   -0.136528    0.088446   -0.319410
    6.400000    3.441518    4.360193    4.180986   -0.128173    0.228841   -0.305612
    6.500000    5.176573   10.389183    6.727903    0.862645    2.088549    0.080319
    6.600000    5.422806    6.033815    5.706859   -0.123887   -1.108816   -0.300724
    6.700000    6.828657    8.601838   12.346483    0.007761    0.767913   -0.062519
    6.800000    8.079311    8.587630    6.492797    0.412624    0.069529    0.046298
    6.900000    8.632319    7.510309    6.271756    0.067519    0.204712    0.257041
    7.000000    8.996097    6.251975    6.970959    0.630097    0.212087    0.350765
    7.100000    5.306075    6.166563    4.689545    0.008256   -0.060893   -0.029628
    7.200000    4.374368    5.961681    4.365657    0.116994   -0.634401    0.006405
    7.300000    3.695981    3.770893    3.683725    0.053826    0.016154    0.092146
    7.400000    4.217688    4.503269    4.892600    0.338406    0.198213    0.497962
    7.500000    3.546015    4.339163    3.908937   -0.074573    0.019139    0.108888
    7.600000    4.229614    5.187197    4.436182   -0.247882    0.052723   -0.108266
    7.700000    4.470704    4.204094    3.843764   -0.243213    0.071116    0.250972
    7.800000    3.901897    3.312722    3.610161    0.040295    0.198648    0.079548
    7.900000    3.622120    3.479394    3.292082   -0.041238   -0.173503    0.004511
    8.000000    3.336328    3.452563    3.005854   -0.071352   -0.231129    0.258506
    8.100000    2.927002    2.641746    2.646029   -0.009365   -0.022284    0.029257
    8.200000    3.257636    2.899571    2.355011    0.145577   -0.093917   -0.258320
    8.300000    3.023506    2.969343    2.328665    0.002649   -0.199434   -0.124389
    8.400000    2.319322    2.286837    2.334467   -0.167487   -0.012859   -0.298045
    8.500000    2.007771    2.094325    1.699391    0.041710   -0.007676   -0.196364
    8.600000    1.763997    1.794256    1.497937    0.078275   -0.075367   -0.087617
    8.700000    1.765559    1.741612    1.399337    0.055279    0.018865   -0.078535
    8.800000    1.673952    1.950906    2.040523   -0.142612   -0.219498   -0.137558
    8.900000    2.240086    2.470882    2.954825   -0.072310    0.186383   -0.157136
    9.000000    2.419253    2.380385    2.207627    0.016982   -0.181021   -0.032106
    9.100000    2.915925    3.009460    2.914214   -0.044331    0.006353    0.156044
    9.200000    3.472991    4.008156    3.733297   -0.119455   -0.028860    0.175733
    9.300000    4.184203    3.973447    3.411376   -0.059724    0.218978   -0.038047
    9.400000    5.192129    4.096288    4.217743    0.160620   -0.187060   -0.221590
    9.500000    5.353002    3.739004    3.822089    0.304629    0.042630   -0.114939
    9.600000    5.234753    3.740880    3.909760   -0.002386   -0.143332    0.114652
    9.700000    5.172958    5.120764    4.948636    0.274059    0.020621   -0.137641
    9.800000    5.375511    4.482011    4.011976   -0.053881    0.008229   -0.338576
    9.900000    5.311970    4.716939    4.435534   -0.106471    0.037559    0.090784
   10.000000    4.880437    4.041104    3.970847    0.072494    0.021885    0.002133
   10.100000    4.238978    4.228135    4.077233   -0.075362   -0.300275    0.095959
   10.200000    3.584934    3.973592    3.490175    0.068184   -0.130885    0.024477
   10.300000    3.311713    3.434635    3.678721   -0.056529   -0.216771    0.004117
   10.400000    3.534402    2.997133    3.300346    0.040035    0.051304   -0.136149
   10.500000    3.178492    2.999638    3.198974   -0.057271    0.000525   -0.163086
   10.600000    2.990833    3.225604    3.277725   -0.005822    0.103504    0.131215
   10.700000    2.818743    3.270581    3.101474    0.039326    0.031606   -0.026869
   10.800000    2.505892    2.710337    2.787082   -0.040014   -0.004207   -0.012053
   10.900000    2.573946    2.693893    2.764027   -0.054013   -0.061895   -0.011155
   11.000000    2.467164    2.720285    2.660120   -0.004034   -0.071578   -0.076711
   11.100000    2.404871    2.645946    2.776396   -0.014092    0.061418   -0.058189
   11.200000    2.370293    2.627223    2.672861    0.011756   -0.061513   -0.059510
   11.300000    2.092509    2.336633    2.565795    0.007514   -0.043350   -0.133013
   11.400000    1.973030    2.188952    2.299722    0.041108    0.023505    0.103920
   11.500000    1.945066    2.291238    2.393605   -0.008963    0.124737    0.014745
   11.600000    1.883969    2.071498    2.324842   -0.057535    0.005449    0.023777
   11.700000    1.894380    2.045397    2.366732    0.017714    0.028661   -0.092007
   11.800000    1.921585    2.218880    2.351544   -0.035954    0.022422    0.023864
   11.900000    1.936421    2.160616    2.357564   -0.009355    0.061615    0.037601
   12.000000    1.928294    2.171545    2.345398    0.019832   -0.017421    0.033441
   12.100000    1.992217    2.036397    2.291941    0.044135   -0.022002    0.000097
   12.200000    2.097819    2.066188    2.185586    0.024175    0.012096    0.039598
   12.300000    2.059733    2.126611    2.244749    0.003153   -0.084142    0.068342
   12.400000    2.047083    2.060273    2.148145   -0.029786   -0.022349    0.025948
   12.500000    1.945202    2.042165    2.046257    0.020051   -0.119606   -0.008957
   12.600000    2.116223    2.004669    2.213779    0.107781    0.036056    0.124072
   12.700000    2.309473    2.081408    2.358554   -0.036728    0.024729    0.129252
   12.800000    2.065480    1.897919    2.109274   -0.093439    0.109020   -0.047190
   12.900000    2.067354    2.123252    2.191171   -0.096909    0.051617   -0.128188
   13.000000    2.160446    1.932645    2.050960   -0.017900    0.028363    0.058964
   13.500000    1.831803    1.817279    1.748211    0.011941   -0.021622   -0.031984
   14.000000    1.305881    1.544920    1.378140   -0.001955   -0.034401   -0.032857
   14.500000    1.236201    1.277812    1.203001   -0.033013   -0.026103    0.000910
   15.000000    1.014969    1.044130    1.077322    0.003038   -0.045994    0.013535
   15.500000    0.926202    0.960925    0.940659    0.003924   -0.053401   -0.014797
   16.000000    0.841220    0.835679    0.848647   -0.001849    0.004244   -0.015974
   16.500000    1.230019    1.206396    1.274782    0.012650    0.024948    0.007933
   17.000000    1.307822    1.175701    1.363800    0.004151   -0.016738    0.027878
   17.500000    1.323993    1.277087    1.445327    0.004832   -0.058409    0.126497
   18.000000    0.998129    0.856872    1.152000   -0.030172   -0.019443    0.105995
   18.500000    0.869491    1.003294    0.845290    0.042528    0.064053   -0.038533
   19.000000    0.978902    0.842642    0.831167    0.012039   -0.007108   -0.100938
   19.500000    0.594991    0.603421    0.547451   -0.003118   -0.008133   -0.029885
   20.000000    0.529318    0.541767    0.501537    0.023506   -0.010425   -0.010979
   20.500000    0.518891    0.434475    0.418516   -0.014956    0.005773   -0.000703
   21.000000    0.424343    0.422562    0.414507   -0.017153   -0.002540   -0.002037
   21.500000    0.348665    0.393306    0.357086   -0.014085    0.003412    0.014496
   22.000000    0.291340    0.287614    0.289786   -0.002867    0.007271    0.013953
   22.500000    0.257021    0.257327    0.258598    0.005128    0.003318    0.001139
   23.000000    0.209552    0.223240    0.228608    0.001716   -0.000327    0.004167
   23.500000    0.207211    0.226643    0.221373   -0.004115   -0.001302    0.006087
   24.000000    0.189891    0.202453    0.213511    0.000978    0.002511    0.003868
```

Every transition under 30 eV was moved up by the 0.811 eV that brings the gap to HSE06's, with its dipole kept, and ε₁ was found again. That takes the mean static permittivity from 3.52 to 3.28, with principal values from 3.26 to 3.30.

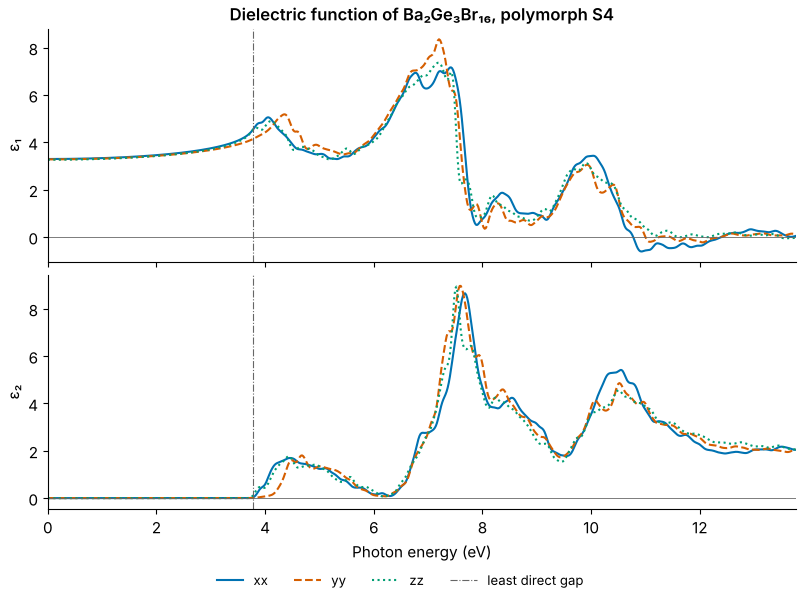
The real (top) and imaginary (bottom) diagonal parts of the dielectric tensor from independent transitions in r²SCAN+rVV10, moved up by 0.81 eV to HSE06's gap, smoothed by 0.05 eV.

The table gives the tensor that results, in the axes above, each value as a mean over 0.02 eV. The complex index is n + ik = √ε, the absorption coefficient is α = 4πk/λ, and the reflectance face on is |(√ε − 1)/(√ε + 1)|². In the table n, k and α are those of the mean of the tensor's diagonal, and R is the mean over its three principal polarisations.

| Energy (eV) | ε₁ xx | ε₁ yy | ε₁ zz | ε₁ xy | ε₁ xz | ε₁ yz | ε₂ xx | ε₂ yy | ε₂ zz | ε₂ xy | ε₂ xz | ε₂ yz | n | k | α (1/µm) | R (%) |
| --- | --- | --- | --- | --- | --- | --- | --- | --- | --- | --- | --- | --- | --- | --- | --- | --- |
| 0.0 | 3.30 | 3.28 | 3.26 | 0.00 | -0.01 | -0.01 | 0.00 | 0.00 | 0.00 | 0.00 | 0.00 | 0.00 | 1.811 | 0.000 | 0.00 | 8.3 |
| 0.5 | 3.30 | 3.29 | 3.27 | 0.00 | -0.01 | -0.01 | 0.00 | 0.00 | 0.00 | 0.00 | 0.00 | 0.00 | 1.813 | 0.000 | 0.00 | 8.4 |
| 1.0 | 3.33 | 3.31 | 3.30 | 0.00 | -0.01 | -0.01 | 0.00 | 0.00 | 0.00 | 0.00 | 0.00 | 0.00 | 1.821 | 0.000 | 0.00 | 8.5 |
| 1.5 | 3.38 | 3.36 | 3.35 | 0.00 | 0.00 | -0.01 | 0.00 | 0.00 | 0.00 | 0.00 | 0.00 | 0.00 | 1.834 | 0.000 | 0.00 | 8.7 |
| 2.0 | 3.46 | 3.43 | 3.42 | 0.00 | 0.00 | -0.01 | 0.00 | 0.00 | 0.00 | 0.00 | 0.00 | 0.00 | 1.854 | 0.000 | 0.00 | 9.0 |
| 2.5 | 3.57 | 3.53 | 3.53 | 0.00 | 0.00 | -0.02 | 0.00 | 0.00 | 0.00 | 0.00 | 0.00 | 0.00 | 1.883 | 0.000 | 0.00 | 9.4 |
| 2.8 | 3.67 | 3.61 | 3.63 | 0.00 | 0.00 | -0.02 | 0.00 | 0.00 | 0.00 | 0.00 | 0.00 | 0.00 | 1.906 | 0.000 | 0.00 | 9.7 |
| 2.9 | 3.71 | 3.64 | 3.66 | 0.01 | 0.00 | -0.02 | 0.00 | 0.00 | 0.00 | 0.00 | 0.00 | 0.00 | 1.916 | 0.000 | 0.00 | 9.9 |
| 3.0 | 3.75 | 3.68 | 3.71 | 0.01 | 0.00 | -0.02 | 0.00 | 0.00 | 0.00 | 0.00 | 0.00 | 0.00 | 1.926 | 0.000 | 0.00 | 10.0 |
| 3.1 | 3.80 | 3.71 | 3.75 | 0.01 | 0.00 | -0.02 | 0.00 | 0.00 | 0.00 | 0.00 | 0.00 | 0.00 | 1.937 | 0.000 | 0.00 | 10.2 |
| 3.2 | 3.85 | 3.75 | 3.81 | 0.01 | 0.01 | -0.02 | 0.00 | 0.00 | 0.00 | 0.00 | 0.00 | 0.00 | 1.950 | 0.000 | 0.00 | 10.4 |
| 3.3 | 3.91 | 3.80 | 3.87 | 0.01 | 0.01 | -0.03 | 0.00 | 0.00 | 0.00 | 0.00 | 0.00 | 0.00 | 1.965 | 0.000 | 0.00 | 10.6 |
| 3.4 | 3.98 | 3.85 | 3.94 | 0.01 | 0.01 | -0.03 | 0.00 | 0.00 | 0.00 | 0.00 | 0.00 | 0.00 | 1.981 | 0.000 | 0.00 | 10.8 |
| 3.5 | 4.07 | 3.91 | 4.02 | 0.01 | 0.02 | -0.03 | 0.00 | 0.00 | 0.00 | 0.00 | 0.00 | 0.00 | 2.000 | 0.000 | 0.00 | 11.1 |
| 3.6 | 4.18 | 3.98 | 4.13 | 0.01 | 0.02 | -0.04 | 0.00 | 0.00 | 0.00 | 0.00 | 0.00 | 0.00 | 2.024 | 0.000 | 0.00 | 11.5 |
| 3.7 | 4.33 | 4.06 | 4.30 | 0.01 | 0.04 | -0.04 | 0.00 | 0.00 | 0.00 | 0.00 | 0.00 | 0.00 | 2.056 | 0.000 | 0.00 | 11.9 |
| 3.8 | 4.59 | 4.17 | 4.68 | 0.01 | 0.08 | -0.07 | 0.02 | 0.00 | 0.10 | 0.00 | 0.01 | -0.01 | 2.117 | 0.009 | 0.36 | 12.8 |
| 3.9 | 4.97 | 4.29 | 4.47 | 0.02 | 0.07 | -0.03 | 0.54 | 0.05 | 0.60 | 0.00 | 0.14 | -0.04 | 2.142 | 0.093 | 3.68 | 13.3 |
| 4.0 | 4.99 | 4.40 | 4.65 | 0.04 | 0.00 | -0.04 | 0.53 | 0.06 | 0.36 | -0.02 | 0.15 | -0.01 | 2.165 | 0.073 | 2.96 | 13.6 |
| 4.1 | 4.91 | 4.59 | 4.92 | 0.05 | 0.02 | -0.03 | 1.05 | 0.10 | 0.79 | 0.06 | 0.08 | 0.05 | 2.197 | 0.147 | 6.12 | 14.3 |
| 4.2 | 4.46 | 4.91 | 4.53 | -0.01 | -0.18 | -0.13 | 1.61 | 0.25 | 1.42 | 0.09 | 0.35 | -0.04 | 2.168 | 0.253 | 10.76 | 14.4 |
| 4.3 | 4.57 | 5.10 | 4.41 | 0.00 | 0.00 | -0.05 | 1.47 | 0.63 | 1.58 | -0.03 | -0.06 | -0.15 | 2.184 | 0.281 | 12.23 | 14.6 |
| 4.4 | 4.34 | 5.22 | 4.35 | 0.03 | -0.10 | 0.01 | 1.73 | 1.29 | 1.78 | 0.06 | 0.21 | -0.06 | 2.184 | 0.366 | 16.33 | 15.0 |
| 4.5 | 3.99 | 4.50 | 3.57 | 0.00 | -0.02 | 0.05 | 1.57 | 1.75 | 1.57 | 0.10 | 0.01 | -0.09 | 2.044 | 0.399 | 18.18 | 13.2 |
| 4.6 | 3.68 | 4.74 | 3.78 | 0.01 | 0.00 | 0.03 | 1.42 | 1.38 | 1.23 | 0.07 | 0.04 | -0.12 | 2.043 | 0.329 | 15.36 | 12.8 |
| 4.7 | 3.76 | 3.86 | 3.84 | -0.19 | -0.02 | -0.05 | 1.49 | 1.79 | 1.37 | -0.05 | -0.02 | 0.02 | 1.993 | 0.388 | 18.49 | 12.5 |
| 4.8 | 3.59 | 3.66 | 3.68 | -0.04 | -0.09 | -0.02 | 1.34 | 1.21 | 1.39 | -0.12 | 0.10 | -0.19 | 1.938 | 0.339 | 16.47 | 11.4 |
| 4.9 | 3.50 | 3.88 | 3.71 | 0.06 | -0.15 | 0.01 | 1.36 | 1.17 | 1.43 | 0.02 | 0.06 | -0.06 | 1.952 | 0.337 | 16.74 | 11.6 |
| 5.0 | 3.48 | 3.83 | 3.40 | -0.05 | -0.09 | -0.04 | 1.22 | 1.44 | 1.33 | -0.09 | 0.06 | -0.13 | 1.921 | 0.346 | 17.54 | 11.2 |
| 5.1 | 3.51 | 3.72 | 3.42 | 0.05 | -0.20 | 0.06 | 1.29 | 1.31 | 1.23 | -0.04 | -0.02 | -0.08 | 1.914 | 0.334 | 17.24 | 11.0 |
| 5.2 | 3.25 | 3.66 | 3.24 | -0.04 | -0.05 | 0.07 | 1.07 | 1.17 | 0.95 | -0.04 | -0.14 | -0.15 | 1.861 | 0.286 | 15.08 | 10.0 |
| 5.3 | 3.25 | 3.59 | 3.38 | 0.09 | 0.01 | 0.16 | 1.03 | 1.17 | 0.81 | 0.01 | -0.13 | 0.04 | 1.865 | 0.269 | 14.45 | 9.9 |
| 5.4 | 3.38 | 3.47 | 3.52 | -0.02 | 0.01 | 0.10 | 0.73 | 1.01 | 0.67 | 0.02 | 0.00 | 0.00 | 1.871 | 0.214 | 11.70 | 9.7 |
| 5.5 | 3.41 | 3.50 | 3.83 | 0.01 | -0.04 | 0.16 | 0.75 | 0.79 | 0.77 | -0.02 | 0.02 | 0.06 | 1.903 | 0.203 | 11.31 | 10.1 |
| 5.6 | 3.52 | 3.47 | 3.35 | -0.01 | -0.06 | -0.04 | 0.46 | 0.78 | 1.03 | 0.00 | -0.02 | 0.17 | 1.868 | 0.203 | 11.51 | 9.7 |
| 5.7 | 3.72 | 3.66 | 3.59 | -0.03 | -0.04 | 0.00 | 0.45 | 0.41 | 0.52 | 0.05 | -0.06 | -0.06 | 1.916 | 0.120 | 6.92 | 10.0 |
| 5.8 | 3.82 | 3.89 | 3.85 | -0.03 | -0.04 | 0.03 | 0.44 | 0.34 | 0.41 | -0.03 | -0.05 | 0.00 | 1.966 | 0.100 | 5.90 | 10.7 |
| 5.9 | 3.89 | 3.98 | 3.84 | 0.01 | 0.01 | 0.05 | 0.23 | 0.27 | 0.44 | 0.00 | -0.02 | 0.05 | 1.978 | 0.079 | 4.72 | 10.8 |
| 6.0 | 4.20 | 4.32 | 4.10 | -0.01 | -0.03 | -0.04 | 0.17 | 0.11 | 0.29 | -0.01 | -0.03 | 0.02 | 2.051 | 0.047 | 2.85 | 11.9 |
| 6.1 | 4.51 | 4.61 | 4.26 | 0.02 | -0.01 | -0.01 | 0.18 | 0.12 | 0.16 | 0.01 | 0.01 | 0.01 | 2.113 | 0.036 | 2.23 | 12.8 |
| 6.2 | 4.57 | 4.89 | 4.69 | 0.01 | -0.05 | -0.03 | 0.19 | 0.05 | 0.03 | -0.01 | -0.01 | -0.01 | 2.171 | 0.020 | 1.28 | 13.6 |
| 6.3 | 5.01 | 5.35 | 5.04 | -0.03 | 0.03 | 0.02 | 0.05 | 0.13 | 0.16 | 0.01 | -0.04 | -0.05 | 2.266 | 0.025 | 1.60 | 15.0 |
| 6.4 | 5.49 | 5.63 | 5.56 | 0.01 | 0.04 | 0.03 | 0.17 | 0.26 | 0.21 | -0.05 | 0.07 | 0.01 | 2.358 | 0.045 | 2.94 | 16.4 |
| 6.5 | 5.87 | 6.13 | 5.80 | 0.07 | -0.06 | -0.05 | 0.59 | 0.58 | 0.75 | -0.08 | 0.27 | -0.09 | 2.439 | 0.131 | 8.65 | 17.7 |
| 6.6 | 6.41 | 6.55 | 6.26 | 0.02 | -0.16 | 0.04 | 0.62 | 0.59 | 0.85 | 0.01 | 0.04 | -0.14 | 2.535 | 0.136 | 9.09 | 19.0 |
| 6.7 | 6.76 | 7.12 | 6.32 | 0.04 | -0.24 | 0.11 | 1.51 | 1.50 | 1.49 | 0.03 | 0.06 | -0.01 | 2.611 | 0.287 | 19.47 | 20.4 |
| 6.8 | 7.15 | 7.03 | 6.63 | 0.03 | -0.30 | -0.03 | 2.34 | 1.96 | 1.79 | 0.08 | 0.01 | -0.07 | 2.661 | 0.382 | 26.29 | 21.4 |
| 6.9 | 6.15 | 7.19 | 7.04 | -0.15 | -0.42 | 0.03 | 2.69 | 2.32 | 2.18 | 0.06 | -0.27 | 0.01 | 2.645 | 0.453 | 31.65 | 21.6 |
| 7.0 | 6.10 | 7.66 | 6.73 | -0.06 | 0.03 | 0.19 | 2.73 | 2.69 | 2.61 | -0.01 | -0.25 | -0.13 | 2.661 | 0.503 | 35.68 | 22.1 |
| 7.1 | 6.39 | 7.43 | 7.15 | -0.08 | -0.10 | 0.05 | 2.92 | 3.49 | 3.47 | -0.13 | -0.32 | 0.13 | 2.713 | 0.606 | 43.64 | 23.3 |
| 7.2 | 7.27 | 9.27 | 7.60 | -0.04 | -0.02 | 0.43 | 3.51 | 4.13 | 4.22 | -0.04 | -0.21 | 0.09 | 2.916 | 0.678 | 49.46 | 26.1 |
| 7.3 | 6.79 | 8.38 | 7.40 | 0.19 | -0.01 | -0.14 | 4.39 | 6.75 | 5.82 | 0.28 | -0.15 | 0.62 | 2.910 | 0.972 | 71.90 | 28.2 |
| 7.4 | 7.30 | 5.34 | 6.92 | -0.04 | 0.13 | -0.01 | 5.07 | 7.36 | 5.17 | 0.02 | -0.24 | -0.67 | 2.765 | 1.061 | 79.57 | 28.0 |
| 7.5 | 6.61 | 6.52 | 6.40 | -0.19 | 0.12 | 0.68 | 7.08 | 7.96 | 10.83 | 0.06 | -0.09 | 0.33 | 2.943 | 1.465 | 111.36 | 33.4 |
| 7.6 | 5.77 | 3.30 | 2.27 | 0.23 | 0.31 | -0.35 | 8.04 | 9.32 | 6.25 | 0.21 | -0.12 | 0.13 | 2.501 | 1.573 | 121.20 | 32.3 |
| 7.7 | 2.92 | 1.42 | 2.35 | -0.33 | -0.04 | 0.22 | 8.77 | 8.38 | 6.04 | 0.00 | 0.39 | -0.38 | 2.267 | 1.705 | 133.07 | 33.1 |
| 7.8 | 1.51 | 1.31 | 1.89 | 0.17 | -0.02 | -0.07 | 6.82 | 6.28 | 6.71 | 0.02 | -0.11 | 0.15 | 2.044 | 1.616 | 127.73 | 31.2 |
| 7.9 | 0.29 | 1.99 | 0.82 | -0.10 | 0.35 | 0.20 | 5.46 | 5.81 | 4.80 | 0.04 | -0.18 | -0.07 | 1.801 | 1.487 | 119.09 | 28.7 |
| 8.0 | 0.72 | 0.49 | 0.73 | 0.24 | 0.22 | -0.31 | 4.67 | 5.72 | 4.27 | 0.02 | -0.05 | -0.53 | 1.670 | 1.462 | 118.58 | 27.8 |
| 8.1 | 1.12 | 0.54 | 1.34 | 0.00 | 0.39 | 0.22 | 3.83 | 4.07 | 3.71 | 0.02 | 0.03 | -0.03 | 1.581 | 1.224 | 100.50 | 22.8 |
| 8.2 | 1.66 | 1.33 | 2.04 | -0.07 | 0.13 | 0.12 | 3.91 | 4.27 | 4.42 | 0.20 | 0.38 | 0.13 | 1.761 | 1.193 | 99.18 | 22.2 |
| 8.3 | 1.71 | 1.54 | 1.28 | -0.07 | -0.10 | -0.07 | 3.64 | 4.46 | 3.98 | -0.08 | 0.14 | 0.09 | 1.704 | 1.181 | 99.38 | 21.7 |
| 8.4 | 1.79 | 0.99 | 1.35 | -0.08 | 0.03 | -0.05 | 4.12 | 4.84 | 4.10 | -0.21 | -0.12 | 0.13 | 1.724 | 1.263 | 107.51 | 23.5 |
| 8.5 | 1.80 | 0.79 | 1.14 | -0.10 | 0.00 | -0.01 | 4.22 | 4.01 | 3.71 | -0.03 | 0.18 | 0.04 | 1.645 | 1.210 | 104.26 | 22.4 |
| 8.6 | 1.07 | 0.48 | 0.86 | 0.12 | 0.04 | -0.08 | 4.32 | 3.81 | 3.92 | 0.02 | 0.03 | 0.16 | 1.565 | 1.284 | 111.89 | 24.0 |
| 8.7 | 1.00 | 0.75 | 0.91 | 0.06 | 0.03 | -0.20 | 3.80 | 3.48 | 3.37 | 0.00 | 0.04 | -0.14 | 1.507 | 1.179 | 103.93 | 21.5 |
| 8.8 | 0.87 | 0.73 | 0.75 | -0.09 | -0.15 | 0.00 | 3.67 | 3.62 | 3.13 | 0.14 | 0.28 | -0.16 | 1.473 | 1.178 | 105.11 | 21.4 |
| 8.9 | 0.91 | 0.31 | 0.57 | 0.06 | -0.17 | -0.06 | 3.19 | 2.96 | 2.83 | -0.06 | 0.00 | -0.05 | 1.350 | 1.108 | 99.99 | 20.2 |
| 9.0 | 0.83 | 0.66 | 0.74 | 0.13 | -0.30 | -0.09 | 3.28 | 2.76 | 2.43 | 0.09 | -0.17 | -0.07 | 1.354 | 1.042 | 95.09 | 18.4 |
| 9.1 | 1.06 | 1.06 | 1.15 | -0.05 | -0.22 | 0.05 | 3.01 | 2.71 | 2.33 | 0.00 | -0.10 | -0.25 | 1.412 | 0.950 | 87.64 | 15.9 |
| 9.2 | 0.58 | 0.71 | 1.03 | 0.04 | -0.11 | -0.01 | 2.32 | 2.39 | 2.54 | -0.13 | -0.23 | 0.07 | 1.287 | 0.939 | 87.57 | 15.9 |
| 9.3 | 1.25 | 1.05 | 1.29 | 0.08 | -0.01 | 0.06 | 1.92 | 2.04 | 1.64 | 0.05 | -0.20 | -0.05 | 1.306 | 0.716 | 67.44 | 10.4 |
| 9.4 | 1.51 | 1.49 | 1.69 | 0.03 | 0.04 | 0.03 | 1.83 | 1.74 | 1.58 | 0.10 | -0.08 | -0.05 | 1.395 | 0.616 | 58.73 | 8.8 |
| 9.5 | 1.97 | 1.97 | 2.29 | 0.01 | 0.02 | -0.02 | 1.88 | 1.75 | 1.43 | 0.01 | -0.06 | 0.01 | 1.541 | 0.547 | 52.67 | 8.9 |
| 9.6 | 2.46 | 2.37 | 2.74 | -0.05 | 0.00 | -0.12 | 1.71 | 1.94 | 1.99 | -0.07 | -0.15 | -0.13 | 1.684 | 0.558 | 54.30 | 10.4 |
| 9.7 | 3.12 | 2.85 | 3.12 | 0.03 | 0.17 | 0.08 | 2.14 | 2.28 | 2.46 | -0.02 | -0.17 | -0.01 | 1.848 | 0.621 | 61.02 | 13.0 |
| 9.8 | 3.00 | 2.67 | 2.70 | 0.00 | 0.31 | 0.14 | 2.54 | 2.63 | 2.37 | 0.04 | -0.12 | -0.25 | 1.809 | 0.694 | 68.92 | 13.7 |
| 9.9 | 3.41 | 3.08 | 3.18 | -0.01 | 0.21 | 0.03 | 2.97 | 3.04 | 3.00 | -0.09 | 0.13 | 0.06 | 1.953 | 0.769 | 77.12 | 16.1 |
| 10.0 | 3.33 | 3.03 | 2.93 | 0.14 | 0.01 | 0.20 | 3.52 | 3.79 | 3.73 | -0.11 | 0.18 | -0.05 | 1.989 | 0.926 | 93.82 | 18.8 |
| 10.1 | 3.45 | 1.87 | 2.57 | 0.15 | -0.05 | -0.24 | 4.26 | 4.14 | 3.54 | -0.08 | -0.02 | 0.24 | 1.923 | 1.035 | 105.91 | 20.3 |
| 10.2 | 3.03 | 1.82 | 2.41 | 0.07 | -0.15 | 0.03 | 4.76 | 3.77 | 3.91 | 0.01 | -0.19 | -0.25 | 1.900 | 1.091 | 112.82 | 20.8 |
| 10.3 | 2.34 | 2.05 | 2.34 | -0.05 | 0.15 | 0.13 | 5.48 | 3.70 | 3.77 | 0.28 | -0.16 | 0.00 | 1.886 | 1.144 | 119.48 | 21.5 |
| 10.4 | 1.73 | 2.25 | 2.31 | 0.06 | 0.16 | 0.13 | 5.43 | 3.89 | 4.08 | -0.09 | 0.07 | -0.06 | 1.876 | 1.191 | 125.55 | 22.5 |
| 10.5 | 1.29 | 1.65 | 1.76 | 0.17 | 0.05 | 0.17 | 5.29 | 5.14 | 4.74 | 0.24 | -0.10 | 0.02 | 1.852 | 1.365 | 145.29 | 25.9 |
| 10.6 | 0.26 | 0.76 | 1.03 | -0.23 | -0.07 | 0.13 | 5.41 | 4.49 | 4.10 | -0.05 | -0.23 | 0.11 | 1.643 | 1.420 | 152.57 | 26.9 |
| 10.7 | 0.39 | 0.70 | 0.88 | -0.03 | 0.20 | -0.07 | 4.86 | 4.34 | 4.43 | -0.06 | -0.01 | 0.18 | 1.619 | 1.403 | 152.11 | 26.6 |
| 10.8 | -0.11 | 0.41 | 0.81 | -0.09 | 0.31 | -0.11 | 5.00 | 4.06 | 4.07 | 0.05 | -0.11 | 0.12 | 1.543 | 1.418 | 155.17 | 27.1 |
| 10.9 | -0.65 | 0.57 | 0.68 | -0.13 | 0.08 | -0.08 | 4.21 | 3.93 | 3.99 | 0.01 | 0.05 | -0.14 | 1.458 | 1.387 | 153.23 | 27.1 |
| 11.0 | -0.57 | -0.15 | 0.34 | -0.02 | 0.02 | -0.15 | 3.79 | 4.23 | 3.73 | 0.06 | 0.06 | -0.04 | 1.376 | 1.422 | 158.55 | 28.3 |
| 11.1 | -0.63 | -0.15 | 0.20 | -0.09 | -0.10 | -0.07 | 3.41 | 3.50 | 3.81 | -0.04 | 0.07 | -0.16 | 1.301 | 1.373 | 154.47 | 27.8 |
| 11.2 | -0.06 | -0.11 | 0.03 | 0.05 | -0.05 | 0.13 | 3.31 | 3.02 | 3.31 | 0.02 | -0.12 | -0.02 | 1.258 | 1.277 | 144.98 | 25.3 |
| 11.3 | -0.28 | -0.09 | 0.29 | -0.08 | -0.02 | -0.01 | 3.19 | 3.14 | 3.15 | -0.04 | -0.15 | 0.00 | 1.251 | 1.262 | 144.56 | 24.9 |
| 11.4 | -0.53 | 0.02 | 0.32 | 0.02 | 0.12 | 0.04 | 3.04 | 3.04 | 3.14 | -0.02 | 0.10 | 0.06 | 1.227 | 1.254 | 144.83 | 25.1 |
| 11.5 | -0.47 | -0.06 | 0.12 | -0.02 | 0.01 | 0.03 | 2.83 | 3.12 | 3.16 | 0.03 | 0.01 | 0.02 | 1.206 | 1.260 | 146.89 | 25.5 |
| 11.6 | -0.39 | -0.20 | -0.04 | 0.05 | -0.01 | 0.03 | 2.62 | 2.87 | 2.93 | -0.04 | -0.01 | 0.01 | 1.141 | 1.230 | 144.60 | 25.3 |
| 11.7 | -0.25 | -0.07 | 0.03 | -0.01 | 0.04 | -0.05 | 2.66 | 2.68 | 2.76 | -0.05 | -0.01 | -0.01 | 1.141 | 1.182 | 140.23 | 23.7 |
| 11.8 | -0.47 | -0.03 | 0.09 | 0.01 | -0.06 | 0.03 | 2.55 | 2.79 | 2.68 | 0.02 | -0.04 | -0.06 | 1.127 | 1.186 | 141.89 | 24.2 |
| 11.9 | -0.40 | -0.16 | 0.14 | -0.07 | 0.07 | 0.05 | 2.33 | 2.61 | 2.77 | 0.00 | -0.05 | 0.07 | 1.103 | 1.166 | 140.58 | 24.0 |
| 12.0 | -0.38 | -0.20 | 0.08 | 0.01 | 0.07 | -0.01 | 2.36 | 2.65 | 2.65 | -0.01 | -0.03 | -0.03 | 1.094 | 1.167 | 141.95 | 24.0 |
| 12.1 | -0.27 | -0.20 | -0.01 | -0.01 | 0.05 | -0.03 | 2.04 | 2.32 | 2.56 | 0.02 | -0.10 | -0.02 | 1.037 | 1.111 | 136.28 | 23.1 |
| 12.2 | -0.16 | -0.07 | -0.02 | -0.02 | 0.12 | 0.11 | 2.05 | 2.27 | 2.40 | 0.05 | 0.08 | -0.01 | 1.038 | 1.078 | 133.33 | 22.0 |
| 12.3 | -0.12 | -0.02 | 0.10 | -0.05 | 0.00 | 0.02 | 1.94 | 2.23 | 2.35 | -0.01 | 0.04 | 0.12 | 1.038 | 1.045 | 130.33 | 21.0 |
| 12.4 | -0.01 | -0.01 | 0.13 | -0.04 | 0.00 | -0.02 | 1.90 | 2.08 | 2.36 | -0.05 | 0.03 | 0.04 | 1.037 | 1.019 | 128.01 | 20.1 |
| 12.5 | 0.17 | 0.07 | 0.14 | 0.02 | 0.04 | -0.06 | 1.87 | 2.08 | 2.36 | 0.02 | -0.07 | 0.04 | 1.056 | 0.995 | 126.02 | 19.0 |
| 12.6 | 0.17 | 0.19 | 0.19 | 0.01 | 0.10 | 0.00 | 1.92 | 2.16 | 2.32 | 0.00 | -0.01 | 0.01 | 1.078 | 0.990 | 126.39 | 18.6 |
| 12.7 | 0.13 | 0.08 | 0.21 | 0.00 | 0.04 | -0.03 | 1.98 | 2.17 | 2.36 | -0.01 | 0.04 | 0.05 | 1.075 | 1.008 | 129.76 | 19.2 |
| 12.8 | 0.19 | 0.10 | 0.10 | -0.01 | 0.06 | -0.01 | 1.94 | 2.16 | 2.35 | 0.03 | 0.04 | -0.02 | 1.069 | 1.006 | 130.46 | 19.2 |
| 12.9 | 0.34 | 0.07 | 0.07 | 0.01 | 0.04 | 0.02 | 1.93 | 2.00 | 2.28 | 0.00 | -0.02 | 0.00 | 1.058 | 0.979 | 127.94 | 18.5 |
| 13.0 | 0.28 | 0.09 | 0.08 | -0.03 | 0.09 | -0.08 | 2.10 | 2.07 | 2.15 | 0.01 | 0.05 | 0.05 | 1.063 | 0.991 | 130.56 | 18.9 |
| 13.1 | 0.23 | 0.17 | 0.12 | -0.04 | 0.00 | -0.05 | 2.06 | 2.04 | 2.21 | 0.01 | 0.09 | -0.06 | 1.069 | 0.984 | 130.67 | 18.5 |
| 13.2 | 0.24 | 0.17 | 0.05 | -0.01 | 0.05 | 0.00 | 2.05 | 2.07 | 2.16 | -0.02 | 0.03 | -0.03 | 1.061 | 0.988 | 132.15 | 18.8 |
| 13.3 | 0.18 | 0.03 | 0.12 | 0.00 | 0.04 | -0.02 | 1.99 | 2.08 | 2.07 | 0.01 | 0.02 | -0.07 | 1.039 | 0.985 | 132.78 | 19.0 |
| 13.4 | 0.30 | 0.05 | 0.11 | 0.03 | 0.06 | 0.10 | 2.09 | 2.03 | 2.20 | 0.08 | 0.12 | 0.01 | 1.065 | 0.989 | 134.34 | 18.8 |
| 13.5 | 0.17 | 0.08 | -0.03 | -0.08 | 0.09 | 0.02 | 2.23 | 1.99 | 2.24 | -0.02 | 0.12 | 0.01 | 1.056 | 1.020 | 139.59 | 19.9 |
| 13.6 | 0.05 | 0.09 | -0.03 | -0.04 | -0.09 | 0.04 | 2.12 | 1.93 | 2.06 | -0.08 | 0.03 | 0.06 | 1.018 | 1.000 | 137.83 | 19.7 |
| 13.7 | -0.04 | 0.19 | -0.06 | -0.01 | -0.06 | 0.03 | 2.05 | 2.03 | 2.11 | -0.08 | 0.02 | 0.02 | 1.023 | 1.007 | 139.89 | 19.9 |
| 14.0 | -0.08 | -0.08 | -0.21 | 0.04 | -0.03 | -0.08 | 1.92 | 2.04 | 2.01 | -0.06 | 0.03 | 0.05 | 0.968 | 1.028 | 145.92 | 21.5 |
| 14.5 | -0.37 | -0.32 | -0.31 | 0.01 | 0.00 | 0.02 | 1.66 | 1.67 | 1.65 | -0.02 | 0.05 | -0.01 | 0.825 | 1.007 | 147.94 | 24.0 |
| 15.0 | -0.19 | -0.28 | -0.20 | -0.02 | 0.01 | -0.03 | 1.28 | 1.34 | 1.28 | 0.00 | 0.02 | -0.01 | 0.741 | 0.878 | 133.54 | 22.1 |
| 15.5 | -0.08 | -0.14 | -0.01 | 0.00 | 0.00 | 0.01 | 1.09 | 1.12 | 1.14 | -0.03 | 0.07 | -0.02 | 0.724 | 0.773 | 121.37 | 18.9 |
| 16.0 | 0.08 | -0.04 | 0.11 | 0.00 | -0.03 | 0.00 | 0.98 | 1.01 | 1.01 | 0.01 | 0.02 | -0.01 | 0.725 | 0.689 | 111.71 | 16.0 |
| 16.5 | 0.22 | 0.10 | 0.23 | -0.02 | 0.01 | 0.02 | 0.86 | 0.90 | 0.90 | -0.02 | 0.01 | 0.01 | 0.738 | 0.601 | 100.50 | 12.8 |
| 17.0 | 0.57 | 0.34 | 0.53 | 0.02 | 0.12 | -0.04 | 1.05 | 0.99 | 1.16 | 0.02 | -0.08 | -0.04 | 0.908 | 0.588 | 101.23 | 9.1 |
| 17.5 | 0.28 | 0.33 | 0.38 | 0.02 | -0.02 | 0.03 | 1.28 | 1.15 | 1.28 | -0.05 | -0.06 | -0.02 | 0.898 | 0.691 | 122.48 | 12.0 |
| 18.0 | 0.34 | 0.29 | 0.33 | -0.01 | 0.06 | -0.04 | 1.30 | 1.26 | 1.38 | 0.04 | 0.04 | 0.04 | 0.914 | 0.719 | 131.24 | 12.6 |
| 18.5 | 0.15 | 0.09 | 0.28 | 0.01 | -0.08 | 0.05 | 1.35 | 1.05 | 1.31 | 0.05 | 0.06 | -0.04 | 0.843 | 0.733 | 137.48 | 14.4 |
| 19.0 | -0.18 | 0.06 | -0.35 | 0.00 | -0.14 | -0.01 | 1.06 | 1.26 | 1.13 | 0.07 | 0.08 | -0.01 | 0.708 | 0.810 | 155.98 | 21.1 |
| 19.5 | 0.05 | 0.03 | -0.12 | 0.02 | -0.05 | -0.06 | 0.99 | 1.27 | 0.77 | 0.02 | -0.03 | -0.06 | 0.706 | 0.716 | 141.43 | 18.3 |
| 20.0 | -0.32 | -0.31 | -0.30 | 0.02 | 0.05 | 0.01 | 0.71 | 0.76 | 0.70 | 0.00 | -0.01 | 0.02 | 0.489 | 0.741 | 150.20 | 29.3 |
| 20.5 | -0.10 | -0.09 | -0.08 | 0.00 | 0.02 | 0.00 | 0.59 | 0.58 | 0.59 | 0.02 | -0.04 | -0.02 | 0.503 | 0.584 | 121.41 | 22.6 |
| 21.0 | 0.00 | -0.02 | 0.00 | 0.00 | 0.05 | 0.00 | 0.49 | 0.49 | 0.47 | 0.01 | 0.01 | 0.00 | 0.489 | 0.495 | 105.33 | 20.7 |
| 21.5 | 0.05 | 0.04 | 0.06 | -0.01 | 0.01 | 0.02 | 0.50 | 0.43 | 0.44 | 0.01 | 0.01 | 0.00 | 0.503 | 0.452 | 98.52 | 18.4 |
| 22.0 | 0.03 | 0.08 | 0.06 | -0.01 | 0.01 | -0.01 | 0.42 | 0.41 | 0.39 | 0.02 | 0.01 | -0.01 | 0.485 | 0.421 | 93.91 | 18.6 |
| 22.5 | 0.08 | 0.09 | 0.11 | 0.00 | -0.01 | 0.00 | 0.31 | 0.33 | 0.34 | 0.00 | 0.00 | 0.00 | 0.466 | 0.352 | 80.35 | 18.1 |
| 23.0 | 0.14 | 0.15 | 0.14 | 0.00 | 0.00 | 0.01 | 0.28 | 0.27 | 0.29 | 0.00 | 0.01 | 0.00 | 0.479 | 0.292 | 68.15 | 15.7 |
| 23.5 | 0.19 | 0.21 | 0.19 | 0.01 | 0.00 | 0.00 | 0.24 | 0.24 | 0.26 | 0.00 | 0.00 | 0.00 | 0.506 | 0.245 | 58.25 | 13.1 |
| 24.0 | 0.24 | 0.25 | 0.25 | 0.00 | 0.00 | 0.00 | 0.22 | 0.22 | 0.22 | 0.00 | 0.00 | 0.00 | 0.535 | 0.207 | 50.40 | 10.8 |
| 24.5 | 0.27 | 0.27 | 0.28 | 0.00 | 0.00 | 0.00 | 0.20 | 0.22 | 0.22 | 0.00 | 0.00 | 0.00 | 0.557 | 0.191 | 47.40 | 9.5 |
| 25.0 | 0.28 | 0.29 | 0.28 | 0.00 | 0.00 | 0.00 | 0.18 | 0.18 | 0.20 | -0.01 | 0.01 | 0.01 | 0.560 | 0.168 | 42.51 | 9.0 |

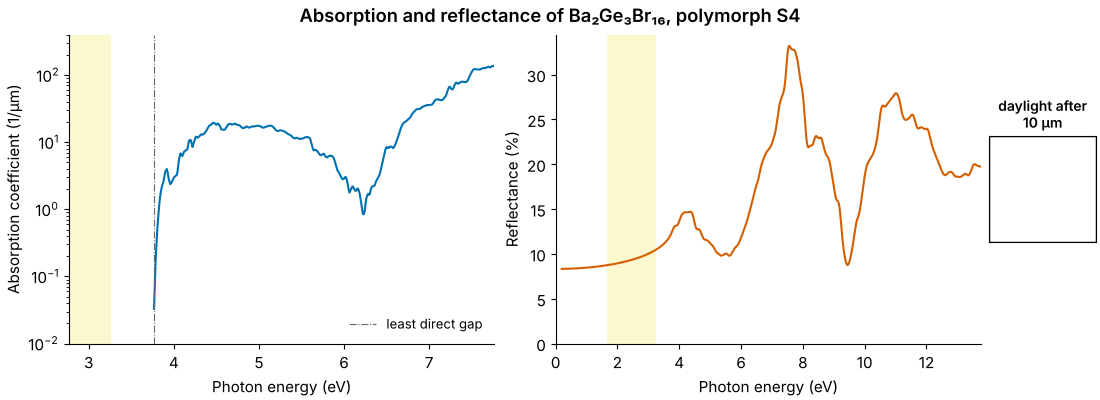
The absorption coefficient of the mean permittivity (left), and the reflectance face on as a mean over polarisations, smoothed by 0.05 eV (middle), moved up by 0.81 eV to HSE06's gap. Yellow marks the visible range. The square is the colour of daylight after 10 µm of the crystal, with no loss to reflection.

Daylight that has passed 10 µm of the crystal has the CIELAB coordinates L* 100, a* 0, b* 0, which is colourless. With no shift it has L* 100, a* -1, b* 2, which is colourless. Daylight and the eye are the CIE's standards, D65 and the observer of 1931. Excitons, which are left out, absorb below the gap, and so could colour it.

These are the most prominent peaks of the mean ε₂ between bands below 14 eV, after smoothing by 0.1 eV. The shares are those of the transitions within 0.25 eV of each, by the shells on which they start and end.

| Energy (eV) | ε₂ | Largest shares |
| --- | --- | --- |
| 4.50 | 1.55 | Br p → Br p 56% and Br p → Ge s 33% |
| 7.60 | 7.79 | Br p → Br p 33%, Br p → Ge p 19% and Br p → Ge s 12% |
| 10.54 | 4.76 | Br p → Br p 24%, Br p → Br d 22% and Br p → Ge p 16% |

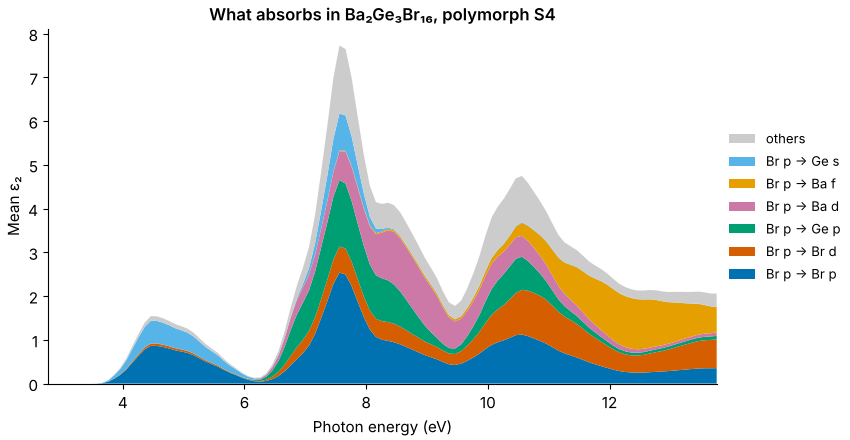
The mean ε₂, moved up by 0.81 eV to HSE06's gap, smoothed by 0.1 eV and split by the shells on which its transitions start and end. The shares are those at the coarser mesh's points, by the states' weights in the atoms' spheres.

#### Energy loss and films

A fast electron loses energy in proportion to −Im(1/ε), which peaks at a plasmon, where ε₁ passes through zero. A peak at which ε₁ stays far from zero comes from transitions between bands, and the main plasmon can lie above the range shown. Local fields, which are left out, move such peaks, and transitions above 30 eV count here only by their static part.

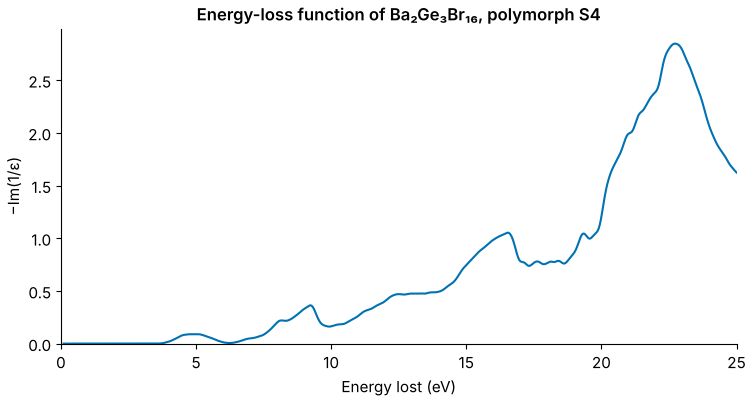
The loss function of the mean permittivity, as fast electrons would see it at small angles, moved up by 0.81 eV to HSE06's gap, smoothed by 0.1 eV.

| Peak (eV) | −Im(1/ε) | ε₁ there | ε₂ there |
| --- | --- | --- | --- |
| 16.54 | 1.05 | 0.21 | 0.89 |
| 22.72 | 2.85 | 0.12 | 0.31 |

A free-standing film of thickness d passes the share |(1 − r²) e^(iδ) / (1 − r² e^(2iδ))|² of the light, with r = (√ε − 1)/(√ε + 1) and δ = 2π √ε d/λ. The table gives it in %, for the mean permittivity.

| Wavelength (nm) | 50 nm | 200 nm | 1000 nm |
| --- | --- | --- | --- |
| 193 | 57.5 | 40.4 | 2.0 |
| 248 | 35.8 | 2.4 | 0.0 |
| 355 | 64.9 | 77.8 | 76.9 |
| 405 | 66.7 | 96.2 | 67.1 |
| 486 | 71.2 | 69.1 | 82.6 |
| 589 | 76.6 | 81.0 | 76.8 |
| 656 | 79.6 | 93.9 | 73.9 |
| 1064 | 90.3 | 77.9 | 72.1 |
| 1550 | 95.1 | 71.6 | 76.1 |
| 2500 | 98.0 | 80.1 | 72.0 |

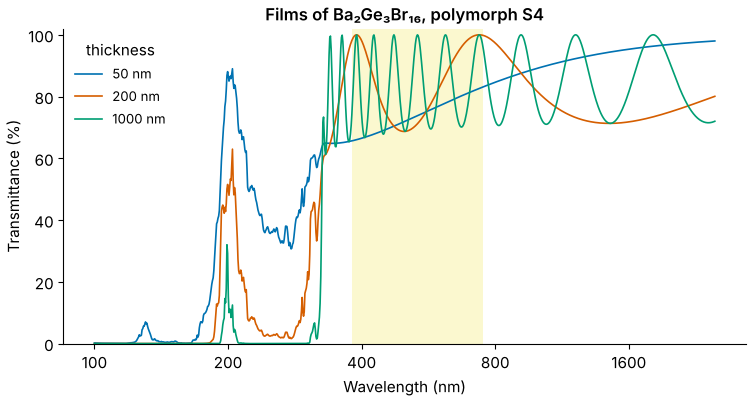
The transmittance of free-standing films of fine grains, with their interference fringes, moved up by 0.81 eV to HSE06's gap. Yellow marks the visible range.

#### Refractive index

Under the gap the principal indices are the roots of the tensor's eigenvalues, and the birefringence is the greatest less the least. The lattice's part, which lowers the index in the infrared, is left out.

| Wavelength (nm) | Least | Middle | Greatest | Mean | Birefringence |
| --- | --- | --- | --- | --- | --- |
| 355 | 1.974 | 2.005 | 2.017 | 1.999 | 0.043 |
| 405 | 1.920 | 1.935 | 1.944 | 1.933 | 0.023 |
| 486 | 1.878 | 1.887 | 1.894 | 1.886 | 0.016 |
| 589 | 1.852 | 1.859 | 1.865 | 1.859 | 0.013 |
| 656 | 1.842 | 1.849 | 1.855 | 1.849 | 0.012 |
| 1064 | 1.819 | 1.825 | 1.830 | 1.825 | 0.011 |
| 1550 | 1.811 | 1.818 | 1.822 | 1.817 | 0.011 |
| 2500 | 1.808 | 1.814 | 1.818 | 1.813 | 0.011 |
| 5000 | 1.806 | 1.813 | 1.817 | 1.812 | 0.011 |

The Abbe number is (n₅₈₉ − 1)/(n₄₈₆ − n₆₅₆) = 0.8590/0.03764 = 23. Infrared phonons and excitons, which are missing, would both lower it.

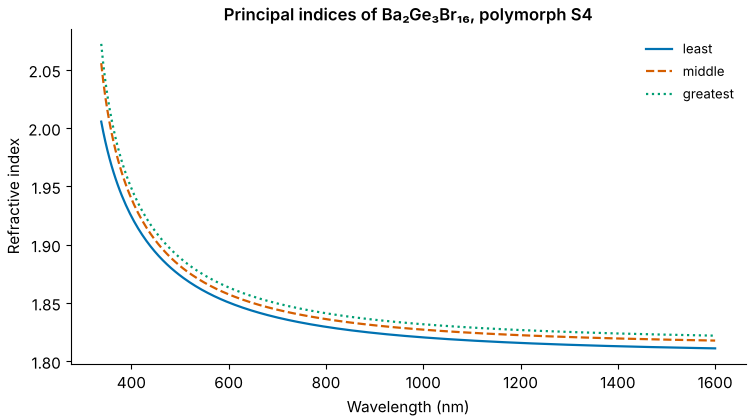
The three principal refractive indices where the crystal doesn't absorb by direct transitions, moved up by 0.81 eV to HSE06's gap. The lattice's part is left out.

Up to 2.83 eV the mean permittivity fits Sellmeier's form n² = 2.1540 + 1.1262 λ²/(λ² − 0.04686), with λ in µm, and misses by 2.8e-04 as a root mean square. From it come the group index, n − λ dn/dλ, and the dispersion of the group velocity, λ³/(2πc²) d²n/dλ². The lattice's part, which turns the dispersion negative in the infrared, is left out.

| Wavelength (nm) | Index | Group index | Dispersion (fs²/mm) |
| --- | --- | --- | --- |
| 486 | 1.887 | 2.071 | 618 |
| 589 | 1.859 | 1.968 | 407 |
| 656 | 1.849 | 1.932 | 334 |
| 1064 | 1.825 | 1.852 | 165 |
| 1550 | 1.817 | 1.830 | 106 |
| 2500 | 1.813 | 1.818 | 63 |

#### Excitons

The gap is indirect, so this is the exciton between the two band edges, and not the one that light makes directly. The band structure's run gave the edges' curvatures along x, y and z, as inverse masses in units of the free electron's: -0.010, 0.063, 0.142 for holes and 0.966, 0.903, 0.682 for electrons. Their means are 0.065 and 0.850, so the reduced mass is μ = 1/(0.065 + 0.850) = 1.092. With the electronic permittivity ε = 3.28, the hydrogen model binds an exciton by 13.606 eV × μ/ε² = 1382 meV, at a radius of 0.529 Å × ε/μ = 1.6 Å. That radius is under 8 Å, the least at which the model is trusted here, so the number only says that the exciton is tightly bound.

#### As a solar absorber

A film of thickness d with a mirror behind it absorbs the share 1 − exp(−2αd) of each energy in the standard spectrum AM1.5G (ASTM G173, 1000 W/m²), which gives its short-circuit current J. Its dark current is taken as the emission of a perfect absorber with its gap of 3.7489 eV, without spin–orbit coupling, at 300 K: J₀ = 2πq (kT)³ (x² + 2x + 2) exp(−x)/(h³c²) = 6.13e-57 mA/cm², with q the electron's charge and x the gap over kT. So a weak edge lowers the current, and isn't allowed to raise the open-circuit voltage, V = kT ln(J/J₀ + 1)/q. The efficiency is the greatest power on the diode's curve, J × V × the fill factor, over the sunlight's. All the sunlight above the gap would give 0.1 mA/cm² and 0.4%, which is Shockley and Queisser's limit. Defects, reflection and transport are left out.

| Thickness (nm) | J (mA/cm²) | Share of the light above the gap (%) | V (V) | Fill factor | Efficiency (%) |
| --- | --- | --- | --- | --- | --- |
| 50 | 0.02 | 13 | 3.240 | 0.954 | 0.1 |
| 100 | 0.03 | 22 | 3.255 | 0.954 | 0.1 |
| 200 | 0.05 | 36 | 3.267 | 0.954 | 0.1 |
| 500 | 0.07 | 54 | 3.278 | 0.954 | 0.2 |
| 1000 | 0.08 | 64 | 3.282 | 0.954 | 0.3 |
| 2000 | 0.09 | 71 | 3.285 | 0.954 | 0.3 |
| 5000 | 0.10 | 79 | 3.287 | 0.954 | 0.3 |

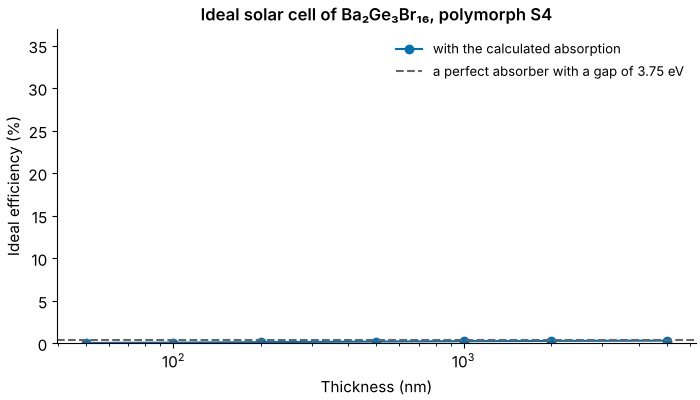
An ideal solar cell's efficiency against the film's thickness, with two passes of the light and a perfect absorber's dark current.

#### Error bars

Each value was found again from the coarser mesh's spectrum, and with the gap raised by its own error bar. Its error bar is the root of the sum of the two changes' squares. That covers the sampling of the Brillouin zone alone, and not along a₂ and a₃, where both meshes have the same count. The last column has each value with r²SCAN+rVV10's own gap, and so shows how much it hangs on the functional. Neither covers excitons, local fields or the lattice's motion.

|  | Finer mesh | Coarser mesh | Gap raised by its error bar | ± | With no shift |
| --- | --- | --- | --- | --- | --- |
| Mean electronic permittivity after the shift | 3.280 | 3.270 | 3.263 | 0.020 | 3.519 |
| Least principal permittivity | 3.259 | 3.247 | 3.242 | 0.021 | 3.495 |
| Greatest principal permittivity | 3.298 | 3.291 | 3.280 | 0.018 | 3.541 |
| Mean index at 589 nm | 1.8590 | 1.8562 | 1.8529 | 0.0068 | 1.9519 |
| Birefringence at 589 nm without local fields | 0.0130 | 0.0158 | 0.0128 | 0.0028 | 0.0205 |
| Abbe number | 22.8 | 22.8 | 23.5 | 0.7 | 13.4 |
| Energy at which absorption first reaches 1 per µm (eV) | 3.824 | 3.827 | 3.889 | 0.065 | 3.022 |
| Absorption 0.5 eV above the least direct gap (1/µm) | 12.01 | 10.59 | 12.18 | 1.43 | 9.55 |
| Absorption 1 eV above the least direct gap (1/µm) | 17.89 | 18.03 | 18.22 | 0.37 | 14.88 |
| Ideal solar efficiency of a 500 nm film (%) | 0.22 | 0.21 | 0.11 | 0.11 | 4.20 |
| Ideal solar efficiency of a 2 µm film (%) | 0.29 | 0.29 | 0.16 | 0.13 | 4.73 |
| Solar limit of a perfect absorber with the same gap (%) | 0.41 | 0.41 | 0.23 | 0.18 | 5.37 |
| Reflectance at 589 nm (%) | 9.03 | 8.99 | 8.94 | 0.10 | 10.40 |

The error bar of HSE06's gaps is the 0.0652 eV between its two meshes, and covers the mesh alone.

#### Limits

The shift rests on HSE06. Another hybrid can give another gap, which the error bars don't cover.

The exciton's radius is too small for the hydrogen model, so its binding is only a rough size.

Local fields differ between the axes, so they can change the birefringence by far more than its error bar here. A self-consistent response to a field includes them, and this spectrum doesn't.



Further known sources of error: the limited number of empty bands.

## Carrier masses of Ba2Ge3Br16 (S4)

The bands are VASP's, in r²SCAN, with a Hubbard U where the polymorph has one.

The values are those of state S4, which stands for the polymorph.

### The bands

The cell, in Å, is the one relaxed in r²SCAN+rVV10, with 42 atoms. Tensors below are in its Cartesian frame, directions in square brackets are the nearest short multiples of its vectors, within 8°, and k-points are fractions of its reciprocal vectors.

```
    8.4280     0.0038    -0.0106
    0.0616     9.8806    -0.0056
    2.4923     2.6071    18.6759
```

The density was found in r²SCAN without spin–orbit coupling, in VASP, with plane waves to 500 eV on a 3×3×2 mesh. rVV10, which serves the forces, is left out.

VASP printed these iterations, with the energy, its change and the residuals:

```
       N       E                     dE             d eps       ncg     rms          rms(c)
DAV:   1    -0.668675456204E+03   -0.66868E+03   -0.76234E+00  4810   0.103E+01    0.179E+00
DAV:   2    -0.668643545564E+03    0.31911E-01   -0.70808E-01  6790   0.411E+00    0.114E+00
DAV:   3    -0.668611363028E+03    0.32183E-01   -0.16188E-01  6280   0.142E+00    0.465E-01
DAV:   4    -0.668613507954E+03   -0.21449E-02   -0.30334E-02  6660   0.519E-01    0.264E-01
DAV:   5    -0.668613415765E+03    0.92189E-04   -0.26034E-03  6470   0.202E-01    0.112E-01
DAV:   6    -0.668613324752E+03    0.91013E-04   -0.80886E-04  5030   0.903E-02    0.242E-02
DAV:   7    -0.668613311516E+03    0.13236E-04   -0.18192E-04  3610   0.595E-02    0.167E-02
DAV:   8    -0.668613293779E+03    0.17737E-04   -0.58035E-05  3200   0.504E-02    0.557E-03
DAV:   9    -0.668613292156E+03    0.16227E-05   -0.39018E-05  3080   0.402E-02
   1 F= -.66861329E+03 E0= -.66861329E+03  d E =-.732743E-12
```

Transport needs the bands' slopes within a few kT of each edge, which a uniform mesh smooths over where a valley is narrow. So the levels were found on a 4×4×2 mesh, and its spacing was then halved, up to three times, wherever a band bends sharply near an edge. That gave 27 distinct k-points, 20 of them on the uniform mesh. 48 valence and 6 conduction bands come within 1.2 eV of the edges, and BoltzTraP2 fitted each by a Fourier series that reaches 72 Å in real space. The density, the levels and the fit took 11742 s on 60 CPUs (Intel Xeon).

These are the levels in eV that VASP returned at those k-points, beginning with the nearest to either edge. V1 is the highest valence level and C1 the lowest conduction level.

| k | V3 | V2 | V1 | C1 | C2 | C3 |
| --- | --- | --- | --- | --- | --- | --- |
| (0, 0, 0) | −1.3409 | −1.2942 | −1.2030 | 1.7663 | 1.8635 | 1.9678 |
| (0.25, 0.5, 0.5) | −1.3272 | −1.2181 | −1.1839 | 1.8980 | 1.9494 | 2.0147 |
| (0.25, 0.5, 0) | −1.3284 | −1.2173 | −1.1843 | 1.8984 | 1.9491 | 2.0155 |
| (0, 0.5, 0.5) | −1.3642 | −1.2238 | −1.1849 | 1.8573 | 1.8947 | 1.9856 |
| (0, 0.5, 0) | −1.3684 | −1.2189 | −1.1850 | 1.8602 | 1.8907 | 1.9851 |
| (0, 0.25, 0) | −1.3655 | −1.2425 | −1.1952 | 1.8293 | 1.8667 | 1.9790 |
| (0, 0, 0.25) | −1.3377 | −1.2943 | −1.2236 | 1.7821 | 1.8576 | 1.9675 |
| (0.25, −0.25, 0) | −1.3171 | −1.2403 | −1.1974 | 1.8888 | 1.9308 | 2.0030 |
| (0.25, 0.25, 0) | −1.3447 | −1.2345 | −1.1980 | 1.8885 | 1.9325 | 2.0025 |
| (0.125, −0.125, 0) | −1.3370 | −1.2714 | −1.2001 | 1.8113 | 1.8811 | 1.9793 |
| (0, 0.125, 0) | −1.3541 | −1.2725 | −1.2009 | 1.7863 | 1.8634 | 1.9714 |
| (0.25, 0.25, 0.5) | −1.3406 | −1.2353 | −1.2002 | 1.8915 | 1.9321 | 2.0041 |
| (0.25, −0.25, 0.5) | −1.3146 | −1.2402 | −1.2006 | 1.8877 | 1.9326 | 2.0029 |
| (0.125, 0, 0) | −1.3295 | −1.2902 | −1.2043 | 1.7948 | 1.8818 | 1.9718 |
| (0, 0.25, 0.5) | −1.3580 | −1.2467 | −1.2100 | 1.8438 | 1.8660 | 1.9747 |
| (0, 0.125, 0.25) | −1.3516 | −1.2730 | −1.2121 | 1.7962 | 1.8588 | 1.9739 |
| (0.25, 0, 0) | −1.3050 | −1.2842 | −1.2103 | 1.8580 | 1.9274 | 1.9830 |
| (0.125, 0.125, 0.25) | −1.3476 | −1.2649 | −1.2107 | 1.8183 | 1.8793 | 1.9809 |
| (0, 0, 0.5) | −1.3350 | −1.2947 | −1.2462 | 1.8033 | 1.8467 | 1.9665 |
| (0.125, 0, 0.25) | −1.3241 | −1.2907 | −1.2175 | 1.8044 | 1.8777 | 1.9781 |
| (0.25, 0, 0.5) | −1.2978 | −1.2863 | −1.2176 | 1.8614 | 1.9258 | 1.9898 |
| (0.5, 0.5, 0.5) | −1.2556 | −1.2319 | −1.2198 | 1.9346 | 2.0000 | 2.0439 |
| (0.5, 0.5, 0) | −1.2583 | −1.2334 | −1.2205 | 1.9329 | 2.0044 | 2.0410 |
| (0.5, 0.25, 0.5) | −1.2722 | −1.2484 | −1.2267 | 1.9339 | 2.0005 | 2.0228 |
| (0.5, 0.25, 0) | −1.2708 | −1.2518 | −1.2288 | 1.9343 | 2.0048 | 2.0208 |
| (0.5, 0, 0.5) | −1.2932 | −1.2575 | −1.2366 | 1.9292 | 1.9974 | 2.0064 |
| (0.5, 0, 0) | −1.2994 | −1.2633 | −1.2399 | 1.9320 | 1.9976 | 2.0092 |

BoltzTraP2 returned −1.1801 eV for the valence band's top and 1.7663 eV for the conduction band's bottom. Their difference is a gap of 2.946 eV, against 2.943 eV in the run that relaxed the cell, which had rVV10 and other settings. A semilocal gap is too narrow, and a hybrid functional widens it by mixing in exact exchange. In separate runs in our DFT code, the dielectric-dependent hybrid of r²SCAN made this state's gap 2.170 eV wider than r²SCAN did, so for transport the two sides were moved that much further apart. That matters only for carriers that heat excites across it, and leaves the masses as they are.

A series can swing between its points, so 32 further k-points beside the edges were calculated and kept out of the fit:

| k | V1 calculated | V1 fitted | C1 calculated | C1 fitted |
| --- | --- | --- | --- | --- |
| (−0.007, 0.011, 0.035) | −1.2033 | −1.2034 | 1.7669 | 1.7668 |
| (0.039, −0.028, 0.026) | −1.2032 | −1.2033 | 1.7705 | 1.7704 |
| (0.024, 0.071, −0.096) | −1.2076 | −1.2074 | 1.7781 | 1.7782 |
| (0.102, −0.057, −0.176) | −1.2102 | −1.2100 | 1.7962 | 1.7964 |
| (−0.007, 0.011, −0.464) | −1.2456 | −1.2454 | 1.8029 | 1.8029 |
| (0.039, −0.028, −0.474) | −1.2437 | −1.2426 | 1.8055 | 1.8047 |
| (0.024, 0.071, 0.404) | −1.2359 | −1.2348 | 1.8026 | 1.8020 |
| (0.102, −0.057, 0.324) | −1.2270 | −1.2244 | 1.8080 | 1.8073 |
| (−0.007, 0.261, 0.035) | −1.1934 | −1.1939 | 1.8321 | 1.8318 |
| (0.039, 0.222, 0.026) | −1.1972 | −1.1968 | 1.8218 | 1.8220 |
| (0.024, 0.321, −0.096) | −1.1950 | −1.1930 | 1.8500 | 1.8497 |
| (0.102, 0.193, −0.176) | −1.2095 | −1.2063 | 1.8343 | 1.8336 |
| (−0.007, 0.261, −0.464) | −1.2090 | −1.2087 | 1.8460 | 1.8464 |
| (0.039, 0.222, −0.474) | −1.2166 | −1.2146 | 1.8408 | 1.8397 |
| (0.024, 0.321, 0.404) | −1.1955 | −1.1965 | 1.8502 | 1.8520 |
| (0.102, 0.193, 0.324) | −1.2094 | −1.2077 | 1.8331 | 1.8324 |
| (−0.007, −0.489, 0.035) | −1.1851 | −1.1850 | 1.8602 | 1.8602 |
| (0.039, 0.472, 0.026) | −1.1852 | −1.1845 | 1.8608 | 1.8612 |
| (0.024, −0.429, −0.096) | −1.1847 | −1.1851 | 1.8582 | 1.8585 |
| (0.102, 0.443, −0.176) | −1.1861 | −1.1836 | 1.8673 | 1.8684 |
| (−0.007, −0.489, −0.464) | −1.1849 | −1.1849 | 1.8573 | 1.8574 |
| (0.039, 0.472, −0.474) | −1.1853 | −1.1849 | 1.8586 | 1.8591 |
| (0.024, −0.429, 0.404) | −1.1878 | −1.1874 | 1.8577 | 1.8591 |
| (0.102, 0.443, 0.324) | −1.1856 | −1.1827 | 1.8643 | 1.8665 |
| (0.243, −0.489, 0.035) | −1.1842 | −1.1836 | 1.8967 | 1.8967 |
| (0.289, 0.472, 0.026) | −1.1864 | −1.1898 | 1.9065 | 1.9073 |
| (0.274, −0.429, −0.096) | −1.1874 | −1.1889 | 1.9048 | 1.9043 |
| (0.352, 0.443, −0.176) | −1.1925 | −1.2019 | 1.9198 | 1.9205 |
| (0.243, −0.489, −0.464) | −1.1836 | −1.1833 | 1.8964 | 1.8963 |
| (0.289, 0.472, −0.474) | −1.1855 | −1.1893 | 1.9075 | 1.9074 |
| (0.274, −0.429, 0.404) | −1.1873 | −1.1890 | 1.9030 | 1.9033 |
| (0.352, 0.443, 0.324) | −1.1924 | −1.2014 | 1.9195 | 1.9204 |

Over all the bands, weighted by how near each level is to its edge, the root mean square miss is 2.3 meV. The series overshoots the calculated edges by 4 meV at most.

### Valleys and band edges

A valley is a minimum of a band's distance from the gap. Minima with a barrier of under 15 meV between them count as one valley, which is placed at a point of symmetry if it holds one, and its depth is that of its lowest point. These lie within 0.3 eV of their edge. Copies are those that symmetry makes, less any that are joined in that way, and more copies or bands hold more carriers at the same energy.

| Carriers | k | Depth (eV) | Copies | Bands |
| --- | --- | --- | --- | --- |
| holes | (0, 0.5, 0.5) | 0.000 | 1 | 1 |
| holes | (0, 0.5, 0) | 0.035 | 1 | 1 |
| holes | (0.5, 0.5, 0.5) | 0.075 | 1 | 1 |
| holes | (0.5, 0.5, 0.5) | 0.134 | 1 | 1 |
| holes | (0.5, 0, 0) | 0.155 | 1 | 1 |
| holes | (0.5, 0, 0) | 0.242 | 1 | 1 |
| holes | (0.5, 0, 0) | 0.263 | 1 | 1 |
| holes | (0.5, 0, 0) | 0.296 | 1 | 1 |
| electrons | (0, 0, 0) | 0.000 | 1 | 1 |
| electrons | (0, 0, 0.5) | 0.080 | 1 | 1 |
| electrons | (0, 0, 0.5) | 0.200 | 1 | 1 |
| electrons | (0, 0.5, 0) | 0.257 | 1 | 1 |

The highest valence band is 0.06 eV wide among the calculated points, and the lowest conduction band 0.17 eV.

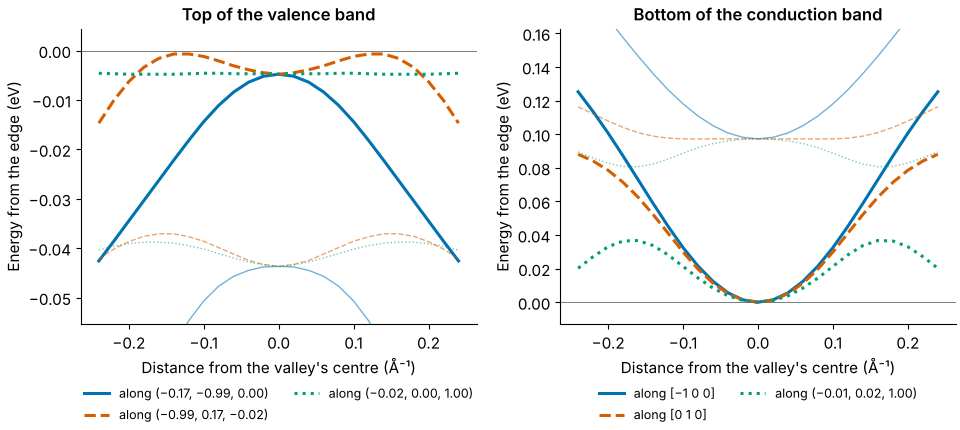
The interpolated bands of Ba2Ge3Br16 (S4) near each edge, in r²SCAN, along the three principal axes of that side's conductivity. Thick lines are the band at the edge, and thin ones any of the next three that come into view. The two panels have their own scales.

The band at the holes' edge, in eV from that edge, through k = (0, 0.5, 0.5):

| Distance (Å⁻¹) | Along (−0.17, −0.99, 0.00) | Along (−0.99, 0.17, −0.02) | Along (−0.02, 0.00, 1.00) |
| --- | --- | --- | --- |
| −0.24 | −0.0426 | −0.0147 | −0.0046 |
| −0.22 | −0.0386 | −0.0101 | −0.0047 |
| −0.20 | −0.0345 | −0.0063 | −0.0048 |
| −0.18 | −0.0304 | −0.0034 | −0.0048 |
| −0.16 | −0.0263 | −0.0016 | −0.0048 |
| −0.14 | −0.0222 | −0.0007 | −0.0048 |
| −0.12 | −0.0182 | −0.0007 | −0.0047 |
| −0.10 | −0.0144 | −0.0012 | −0.0046 |
| −0.08 | −0.0111 | −0.0021 | −0.0046 |
| −0.06 | −0.0084 | −0.0031 | −0.0047 |
| −0.04 | −0.0064 | −0.0039 | −0.0047 |
| −0.02 | −0.0052 | −0.0045 | −0.0047 |
| 0.00 | −0.0048 | −0.0048 | −0.0048 |
| 0.02 | −0.0052 | −0.0045 | −0.0047 |
| 0.04 | −0.0064 | −0.0039 | −0.0047 |
| 0.06 | −0.0084 | −0.0031 | −0.0047 |
| 0.08 | −0.0111 | −0.0021 | −0.0046 |
| 0.10 | −0.0144 | −0.0012 | −0.0046 |
| 0.12 | −0.0182 | −0.0007 | −0.0047 |
| 0.14 | −0.0222 | −0.0007 | −0.0048 |
| 0.16 | −0.0263 | −0.0016 | −0.0048 |
| 0.18 | −0.0304 | −0.0034 | −0.0048 |
| 0.20 | −0.0345 | −0.0063 | −0.0048 |
| 0.22 | −0.0386 | −0.0101 | −0.0047 |
| 0.24 | −0.0426 | −0.0147 | −0.0046 |

Its rise is its mean move away from the gap at ±0.04 Å⁻¹, and a parabola has m/mₑ = 3.81 eV Å² × k² over that rise. These masses are the fitted series' at this one point, and the next section's average over all the warm carriers. A rise that is smaller than the fit's miss of 2.3 meV gives only a rough one.

| Along | Rise (meV) | Mass (mₑ) |
| --- | --- | --- |
| (−0.17, −0.99, 0.00) | 1.60 | 3.8 |
| (−0.99, 0.17, −0.02) | −0.90 | bends towards the gap |
| (−0.02, 0.00, 1.00) | −0.10 | flat |

The band at the electrons' edge, in eV from that edge, through k = (0, 0, 0):

| Distance (Å⁻¹) | Along [−1 0 0] | Along [0 1 0] | Along (−0.01, 0.02, 1.00) |
| --- | --- | --- | --- |
| −0.24 | 0.1252 | 0.0880 | 0.0202 |
| −0.22 | 0.1134 | 0.0840 | 0.0271 |
| −0.20 | 0.1006 | 0.0785 | 0.0330 |
| −0.18 | 0.0870 | 0.0713 | 0.0364 |
| −0.16 | 0.0729 | 0.0625 | 0.0367 |
| −0.14 | 0.0588 | 0.0522 | 0.0337 |
| −0.12 | 0.0452 | 0.0411 | 0.0282 |
| −0.10 | 0.0325 | 0.0299 | 0.0213 |
| −0.08 | 0.0215 | 0.0197 | 0.0144 |
| −0.06 | 0.0124 | 0.0113 | 0.0084 |
| −0.04 | 0.0056 | 0.0051 | 0.0038 |
| −0.02 | 0.0014 | 0.0013 | 0.0010 |
| 0.00 | 0.0000 | 0.0000 | 0.0000 |
| 0.02 | 0.0014 | 0.0013 | 0.0010 |
| 0.04 | 0.0056 | 0.0051 | 0.0038 |
| 0.06 | 0.0124 | 0.0113 | 0.0084 |
| 0.08 | 0.0215 | 0.0197 | 0.0144 |
| 0.10 | 0.0325 | 0.0299 | 0.0213 |
| 0.12 | 0.0452 | 0.0411 | 0.0282 |
| 0.14 | 0.0588 | 0.0522 | 0.0337 |
| 0.16 | 0.0729 | 0.0625 | 0.0367 |
| 0.18 | 0.0870 | 0.0713 | 0.0364 |
| 0.20 | 0.1006 | 0.0785 | 0.0330 |
| 0.22 | 0.1134 | 0.0840 | 0.0271 |
| 0.24 | 0.1252 | 0.0880 | 0.0202 |

Its rises and masses are found in the same way.

| Along | Rise (meV) | Mass (mₑ) |
| --- | --- | --- |
| [−1 0 0] | 5.60 | 1.1 |
| [0 1 0] | 5.10 | 1.2 |
| (−0.01, 0.02, 1.00) | 3.80 | 1.6 |

### Effective masses

The mass that counts for conduction averages over every valley and band that the carriers occupy. With one time τ between collisions, σ = ne²τ/m, so the calculated σ/τ and n give the tensor 1/m without any knowledge of τ.

For holes at 300 K, BoltzTraP2 returned these densities and conductivities, with σ/τ in 10¹⁶ S/(m s):

| Fermi level into the band (eV) | Holes per cm³ | xx | xy | xz | yy | yz | zz |
| --- | --- | --- | --- | --- | --- | --- | --- |
| −0.280 | 1.33×10¹⁶ | 0.0025 | 0.0001 | 0.0000 | 0.0030 | 0.0000 | 0.0006 |
| −0.260 | 2.89×10¹⁶ | 0.0055 | 0.0002 | 0.0001 | 0.0065 | 0.0000 | 0.0013 |
| −0.240 | 6.27×10¹⁶ | 0.0118 | 0.0004 | 0.0002 | 0.0141 | 0.0000 | 0.0028 |
| −0.220 | 1.36×10¹⁷ | 0.0257 | 0.0009 | 0.0005 | 0.0306 | 0.0000 | 0.0061 |
| −0.200 | 2.95×10¹⁷ | 0.0556 | 0.0018 | 0.0010 | 0.0663 | −0.0001 | 0.0133 |
| −0.180 | 6.38×10¹⁷ | 0.1205 | 0.0040 | 0.0022 | 0.1436 | −0.0002 | 0.0288 |
| −0.160 | 1.38×10¹⁸ | 0.2609 | 0.0087 | 0.0047 | 0.3111 | −0.0005 | 0.0624 |
| −0.140 | 2.99×10¹⁸ | 0.5647 | 0.0188 | 0.0102 | 0.6733 | −0.0010 | 0.1351 |
| −0.120 | 6.48×10¹⁸ | 1.2193 | 0.0406 | 0.0221 | 1.4546 | −0.0021 | 0.2918 |
| −0.100 | 1.40×10¹⁹ | 2.6217 | 0.0876 | 0.0476 | 3.1301 | −0.0045 | 0.6280 |
| −0.080 | 2.99×10¹⁹ | 5.5849 | 0.1878 | 0.1017 | 6.6804 | −0.0094 | 1.3401 |
| −0.060 | 6.34×10¹⁹ | 11.6713 | 0.3983 | 0.2134 | 14.0170 | −0.0187 | 2.8099 |

Between those rows, the 1.0×10¹⁷ holes per cm³ of a net doping of 10¹⁷ have this σ/τ, in the same unit:

```
    0.018879     0.000627     0.000342
    0.000627     0.022505    -0.000033
    0.000342    -0.000033     0.004515
```

Dividing by ne²/mₑ = 0.2818, also in that unit, gives 1/m in 1/mₑ:

```
    0.06700     0.00223     0.00121
    0.00223     0.07986    -0.00012
    0.00121    -0.00012     0.01602
```

Its principal masses are 12 along (0.17, 0.99, 0.00), 15 along (0.99, −0.17, 0.02) and over 30 along (−0.02, 0.00, 1.00). The conductivity mass of grains side by side is their harmonic mean, 18.4 mₑ. The Fermi level lies 0.228 eV from the edge, inside the gap, where one parabolic band of free electrons would hold 3.72×10¹⁵ per cm³. The density-of-states mass is therefore (1.00×10¹⁷/3.72×10¹⁵)^(2/3) = 8.97 mₑ.

With four different tenths of the k-points left out of the fit, though never the two at the edges, the conductivity mass is 19.49, 18.16, 19.17 and 18.48. Its largest change, 1.1 mₑ, is taken as the error from the sampling.

For electrons at 300 K, BoltzTraP2 returned these densities and conductivities, with σ/τ in 10¹⁶ S/(m s):

| Fermi level into the band (eV) | Electrons per cm³ | xx | xy | xz | yy | yz | zz |
| --- | --- | --- | --- | --- | --- | --- | --- |
| −0.220 | 1.29×10¹⁶ | 0.0188 | 0.0004 | 0.0001 | 0.0127 | −0.0001 | 0.0041 |
| −0.200 | 2.80×10¹⁶ | 0.0408 | 0.0009 | 0.0002 | 0.0275 | −0.0003 | 0.0090 |
| −0.180 | 6.07×10¹⁶ | 0.0885 | 0.0019 | 0.0005 | 0.0596 | −0.0006 | 0.0194 |
| −0.160 | 1.31×10¹⁷ | 0.1918 | 0.0041 | 0.0011 | 0.1292 | −0.0014 | 0.0421 |
| −0.140 | 2.85×10¹⁷ | 0.4153 | 0.0089 | 0.0023 | 0.2798 | −0.0030 | 0.0910 |
| −0.120 | 6.16×10¹⁷ | 0.8987 | 0.0193 | 0.0050 | 0.6050 | −0.0065 | 0.1966 |
| −0.100 | 1.33×10¹⁸ | 1.9405 | 0.0415 | 0.0107 | 1.3047 | −0.0139 | 0.4228 |
| −0.080 | 2.87×10¹⁸ | 4.1720 | 0.0889 | 0.0226 | 2.7973 | −0.0295 | 0.9011 |
| −0.060 | 6.15×10¹⁸ | 8.8881 | 0.1879 | 0.0466 | 5.9247 | −0.0615 | 1.8844 |
| −0.040 | 1.30×10¹⁹ | 18.5942 | 0.3869 | 0.0911 | 12.2437 | −0.1231 | 3.7936 |
| −0.020 | 2.68×10¹⁹ | 37.6182 | 0.7579 | 0.1606 | 24.1607 | −0.2280 | 7.1100 |
| 0.000 | 5.32×10¹⁹ | 72.0967 | 1.3674 | 0.2361 | 44.1286 | −0.3715 | 11.8282 |

Between those rows, the 1.0×10¹⁷ electrons per cm³ of a net doping of 10¹⁷ have this σ/τ, in the same unit:

```
    0.145899     0.003130     0.000812
    0.003130     0.098309    -0.001051
    0.000812    -0.001051     0.032012
```

Dividing by ne²/mₑ = 0.2818, also in that unit, gives 1/m in 1/mₑ:

```
    0.51775     0.01111     0.00288
    0.01111     0.34887    -0.00373
    0.00288    -0.00373     0.11360
```

Its principal masses are 1.9 along [1 0 0], 2.9 along [0 1 0] and 8.8 along (−0.01, 0.02, 1.00). The conductivity mass of grains side by side is their harmonic mean, 3.06 mₑ. The Fermi level lies 0.167 eV from the edge, inside the gap, where one parabolic band of free electrons would hold 3.91×10¹⁶ per cm³. The density-of-states mass is therefore (1.00×10¹⁷/3.91×10¹⁶)^(2/3) = 1.87 mₑ.

With four different tenths of the k-points left out of the fit, though never the two at the edges, the conductivity mass is 3.172, 3.089, 3.081 and 3.079. Its largest change, 0.11 mₑ, is taken as the error from the sampling. BoltzTraP2's four fits and sums, for both carriers, took 14 s on 4 CPUs (AMD EPYC).

Hotter carriers reach further from the edge, where a band is no longer a parabola and other valleys begin:

| Carriers | T (K) | Lightest | Middle | Heaviest | Conductivity mass | Density-of-states mass |
| --- | --- | --- | --- | --- | --- | --- |
| holes | 300 | 12.5 | 15.0 | over 30 | 18.4 | 8.97 |
| holes | 600 | 18.5 | 21.0 | over 30 | 27.4 | 7.13 |
| holes | 900 | 23.2 | 28.5 | over 30 | over 30 | 6.24 |
| electrons | 300 | 1.93 | 2.87 | 8.81 | 3.06 | 1.87 |
| electrons | 600 | 3.51 | 8.74 | over 30 | 7.07 | 2.53 |
| electrons | 900 | 5.53 | 17.7 | over 30 | 12.1 | 2.82 |

### The undoped crystal

A band holds carriers as N = 2(m kT/2πħ²)^(3/2) levels at its edge would, with m the density-of-states mass above. Heat then excites nᵢ = √(N_c N_v) exp(−E_g/2kT) of each kind. The gap is 2.946 + 2.170 = 5.116 eV, with the correction from the dielectric-dependent hybrid of r²SCAN, and is kept at its value for atoms at rest. Hybrids differ in how much exact exchange they mix in, and so in the gap. In the calculation of this polymorph's optics, HSE06 widens it by 3.749 − 2.938 = 0.811 eV. That would multiply nᵢ at 300 K by exp((2.170 − 0.811) eV/2kT), which is about 2.6×10¹¹, and shows how uncertain nᵢ is.

| T (K) | N_c (per cm³) | N_v (per cm³) | E_g/2kT | nᵢ (per cm³) | Fermi level above the valence top (eV) |
| --- | --- | --- | --- | --- | --- |
| 300 | 6.41×10¹⁹ | 6.75×10²⁰ | 98.96 | 2.20×10⁻²³ | 2.589 |
| 600 | 2.86×10²⁰ | 1.35×10²¹ | 49.48 | 0.202 | 2.598 |
| 900 | 6.19×10²⁰ | 2.03×10²¹ | 32.99 | 5.30×10⁶ | 2.604 |

### Limits

A mass's error bar is its largest change when a tenth of the k-points is left out of the fit. That covers the sampling alone, and not the functional or the model. Spin–orbit coupling is left out of S4, though heavy elements make up much of a band edge in the run that relaxed the cell, so that side's mass is uncertain. No Boltzmann mobility is given for holes. The holes' conductivity mass is over 3 electron masses, so they would go only about an atomic spacing between collisions, and band transport doesn't describe them. No Boltzmann mobility is given for electrons. The electrons' conductivity mass is over 3 electron masses, so they would go only about an atomic spacing between collisions, and band transport doesn't describe them. Whether the crystal can be doped is a question for its defects.

## Thermoelectric transport in Ba2Ge3Br16 (S4)

The bands are VASP's, in r²SCAN, with a Hubbard U where the polymorph has one.

The values are those of state S4, which stands for the polymorph. The bands, and any rates of scattering, are those of the calculation of the carriers.

### From the bands alone

The Seebeck coefficient S is the mean entropy that a carrier takes with it, over its charge. It depends on how the time between collisions changes with energy, and not on its size, so with few carriers, all of one kind, the bands nearly settle it. Rigid bands are filled to each doping. Two simple models show how much it hangs on the scattering: one time for all carriers, and a rate in proportion to the density of states, as sound waves give. σ/τ is the conductivity for each second of that one time. A mean S is tr(σS)/tr σ, in which each direction counts by its conductivity, so off-diagonal terms can put it outside the three entries shown. The second model's rate can turn the sign of S, which is that model's doing and no prediction. Where heat excites about as many carriers as the doping gives, electrons and holes cancel in S, which then hangs on the gap and on the ratio of their times.

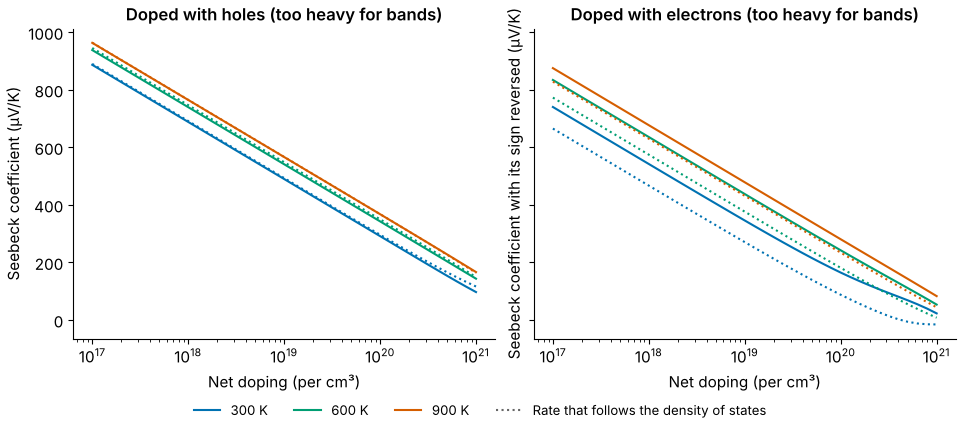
The Seebeck coefficient of Ba2Ge3Br16 (S4) from its bands alone, for grains side by side. Solid lines give every carrier the same time between collisions, and dotted ones a rate of scattering in proportion to the density of states. Where the carriers are too heavy for bands, the values are only formal.

With holes, which are too heavy for band transport, so that these are formal values, BoltzTraP2's sums give the following, with S in μV/K:

| T (K) | Net doping per cm³ | Fermi level into the band (eV) | S xx | S yy | S zz | Mean S | Mean S in the second model | σ/τ (S/(m s)) |
| --- | --- | --- | --- | --- | --- | --- | --- | --- |
| 300 | 10¹⁷ | −0.228 | +884 | +893 | +866 | +887 | +890 | 1.53×10¹⁴ |
| 300 | 3×10¹⁷ | −0.200 | +789 | +799 | +771 | +792 | +795 | 4.59×10¹⁴ |
| 300 | 10¹⁸ | −0.168 | +686 | +695 | +667 | +688 | +692 | 1.53×10¹⁵ |
| 300 | 3×10¹⁸ | −0.140 | +591 | +600 | +572 | +594 | +597 | 4.59×10¹⁵ |
| 300 | 10¹⁹ | −0.109 | +487 | +496 | +468 | +490 | +493 | 1.52×10¹⁶ |
| 300 | 3×10¹⁹ | −0.080 | +393 | +402 | +373 | +395 | +399 | 4.54×10¹⁶ |
| 300 | 10²⁰ | −0.048 | +289 | +298 | +266 | +291 | +296 | 1.48×10¹⁷ |
| 300 | 3×10²⁰ | −0.015 | +196 | +204 | +162 | +197 | +205 | 4.15×10¹⁷ |
| 300 | 10²¹ | +0.030 | +112 | +96 | +26 | +97 | +116 | 1.11×10¹⁸ |
| 600 | 10¹⁷ | −0.492 | +962 | +922 | +888 | +938 | +945 | 1.03×10¹⁴ |
| 600 | 3×10¹⁷ | −0.435 | +867 | +828 | +794 | +843 | +851 | 3.09×10¹⁴ |
| 600 | 10¹⁸ | −0.373 | +764 | +724 | +690 | +740 | +747 | 1.03×10¹⁵ |
| 600 | 3×10¹⁸ | −0.316 | +669 | +629 | +595 | +645 | +652 | 3.08×10¹⁵ |
| 600 | 10¹⁹ | −0.253 | +565 | +526 | +491 | +541 | +548 | 1.03×10¹⁶ |
| 600 | 3×10¹⁹ | −0.196 | +471 | +431 | +396 | +447 | +454 | 3.07×10¹⁶ |
| 600 | 10²⁰ | −0.133 | +368 | +326 | +291 | +343 | +350 | 1.01×10¹⁷ |
| 600 | 3×10²⁰ | −0.072 | +275 | +229 | +193 | +248 | +255 | 2.93×10¹⁷ |
| 600 | 10²¹ | +0.005 | +176 | +116 | +77 | +144 | +149 | 8.65×10¹⁷ |
| 900 | 10¹⁷ | −0.769 | +985 | +943 | +927 | +963 | +964 | 7.79×10¹³ |
| 900 | 3×10¹⁷ | −0.684 | +890 | +848 | +832 | +869 | +869 | 2.34×10¹⁴ |
| 900 | 10¹⁸ | −0.591 | +786 | +745 | +729 | +765 | +765 | 7.79×10¹⁴ |
| 900 | 3×10¹⁸ | −0.505 | +692 | +650 | +634 | +670 | +671 | 2.34×10¹⁵ |
| 900 | 10¹⁹ | −0.412 | +588 | +546 | +530 | +566 | +567 | 7.78×10¹⁵ |
| 900 | 3×10¹⁹ | −0.326 | +493 | +451 | +435 | +472 | +472 | 2.33×10¹⁶ |
| 900 | 10²⁰ | −0.232 | +389 | +347 | +331 | +368 | +368 | 7.69×10¹⁶ |
| 900 | 3×10²⁰ | −0.143 | +294 | +251 | +237 | +272 | +272 | 2.24×10¹⁷ |
| 900 | 10²¹ | −0.035 | +188 | +142 | +135 | +167 | +164 | 6.78×10¹⁷ |

With four different tenths of the k-points left out of the fit, the mean S at 300 K and 10¹⁹ holes per cm³ is +491.4, +487.7, +491.5 and +489.0.

With electrons, which are too heavy for band transport, so that these are formal values, BoltzTraP2's sums give the following, with S in μV/K:

| T (K) | Net doping per cm³ | Fermi level into the band (eV) | S xx | S yy | S zz | Mean S | Mean S in the second model | σ/τ (S/(m s)) |
| --- | --- | --- | --- | --- | --- | --- | --- | --- |
| 300 | 10¹⁷ | −0.167 | −774 | −716 | −662 | −740 | −665 | 9.21×10¹⁴ |
| 300 | 3×10¹⁷ | −0.139 | −679 | −622 | −568 | −646 | −571 | 2.76×10¹⁵ |
| 300 | 10¹⁸ | −0.107 | −575 | −518 | −464 | −542 | −467 | 9.18×10¹⁵ |
| 300 | 3×10¹⁸ | −0.079 | −481 | −424 | −369 | −448 | −373 | 2.74×10¹⁶ |
| 300 | 10¹⁹ | −0.047 | −379 | −320 | −265 | −346 | −271 | 8.95×10¹⁶ |
| 300 | 3×10¹⁹ | −0.017 | −289 | −227 | −171 | −255 | −180 | 2.55×10¹⁷ |
| 300 | 10²⁰ | +0.020 | −199 | −127 | −66 | −165 | −88 | 7.23×10¹⁷ |
| 300 | 3×10²⁰ | +0.060 | −127 | −39 | +26 | −97 | −16 | 1.56×10¹⁸ |
| 300 | 10²¹ | +0.121 | −37 | +58 | +128 | −23 | +16 | 2.75×10¹⁸ |
| 600 | 10¹⁷ | −0.411 | −857 | −795 | −753 | −834 | −773 | 3.99×10¹⁴ |
| 600 | 3×10¹⁷ | −0.355 | −762 | −701 | −659 | −740 | −678 | 1.20×10¹⁵ |
| 600 | 10¹⁸ | −0.292 | −659 | −597 | −555 | −636 | −575 | 3.98×10¹⁵ |
| 600 | 3×10¹⁸ | −0.235 | −564 | −502 | −460 | −541 | −480 | 1.19×10¹⁶ |
| 600 | 10¹⁹ | −0.173 | −461 | −399 | −356 | −438 | −376 | 3.95×10¹⁶ |
| 600 | 3×10¹⁹ | −0.115 | −366 | −304 | −262 | −344 | −283 | 1.16×10¹⁷ |
| 600 | 10²⁰ | −0.050 | −264 | −201 | −157 | −242 | −181 | 3.62×10¹⁷ |
| 600 | 3×10²⁰ | +0.014 | −171 | −106 | −60 | −152 | −93 | 9.15×10¹⁷ |
| 600 | 10²¹ | +0.100 | −65 | −7 | +49 | −54 | −8 | 1.90×10¹⁸ |
| 900 | 10¹⁷ | −0.677 | −889 | −844 | −805 | −875 | −828 | 2.33×10¹⁴ |
| 900 | 3×10¹⁷ | −0.592 | −795 | −749 | −711 | −781 | −734 | 6.98×10¹⁴ |
| 900 | 10¹⁸ | −0.498 | −691 | −645 | −607 | −677 | −630 | 2.32×10¹⁵ |
| 900 | 3×10¹⁸ | −0.413 | −596 | −551 | −512 | −582 | −535 | 6.96×10¹⁵ |
| 900 | 10¹⁹ | −0.320 | −492 | −447 | −408 | −479 | −432 | 2.31×10¹⁶ |
| 900 | 3×10¹⁹ | −0.234 | −398 | −352 | −314 | −384 | −337 | 6.85×10¹⁶ |
| 900 | 10²⁰ | −0.138 | −294 | −249 | −209 | −281 | −234 | 2.19×10¹⁷ |
| 900 | 3×10²⁰ | −0.047 | −198 | −155 | −112 | −187 | −141 | 5.88×10¹⁷ |
| 900 | 10²¹ | +0.068 | −90 | −58 | −4 | −83 | −44 | 1.38×10¹⁸ |

With four different tenths of the k-points left out of the fit, the mean S at 300 K and 10¹⁹ electrons per cm³ is −349.5, −346.4, −346.1 and −345.7.

### Limits

The error bar on a Seebeck coefficient from the bands alone is its largest change when a tenth of the k-points is left out of the fit. That covers the sampling alone, and not the functional or the model. Spin–orbit coupling is left out of S4, though heavy elements make up much of a band edge in the run that relaxed the cell, so that side's mass is uncertain. No power factor is given for holes. The holes' conductivity mass is over 3 electron masses, so they would go only about an atomic spacing between collisions, and band transport doesn't describe them. No power factor is given for electrons. The electrons' conductivity mass is over 3 electron masses, so they would go only about an atomic spacing between collisions, and band transport doesn't describe them. The holes are so heavy that they may hop, and the Seebeck coefficient of a band then doesn't apply. The electrons are so heavy that they may hop, and the Seebeck coefficient of a band then doesn't apply. The bands are taken as rigid, and as they are at 0 K. Whether the crystal can be doped so far, or survives these temperatures, isn't decided here.
